# Simulated properties of ZnFeNiI6, polymorph F2

The nominal charges in ZnFeNiI6 are Zn +2, Fe +2, Ni +2 and I -1. A structure search gave the polymorphs and their orderings their names. “The learned potential” is the interatomic potential of that search. Our DFT code, like VASP, is a plane-wave DFT code. r²SCAN+EpsX is a hybrid whose share of exact exchange is set by the crystal's calculated ε∞. These logs supplement a report on the compound, whose other calculations supply the inputs that aren't derived here.

F2-18, an ordering of polymorph F2, as relaxed in r²SCAN+rVV10 with no U, in fractional coordinates:
P1; a 8.026, b 8.027, c 21.608, α 82.8, β 88.3, γ 60.6
Zn 0.299 0.493 0.608
Zn 0.060 0.204 0.709
Zn 0.798 0.994 0.608
Zn 0.560 0.704 0.709
Fe 0.925 0.268 0.314
Fe 0.561 0.060 0.003
Fe 0.426 0.768 0.314
Fe 0.428 0.266 0.313
Ni 0.558 0.560 0.002
Ni 0.059 0.559 0.002
Ni 0.927 0.767 0.313
Ni 0.058 0.059 0.002
I 0.262 0.576 0.385
I 0.585 0.465 0.237
I 0.109 0.836 0.545
I 0.907 0.862 0.074
I 0.900 0.365 0.072
I 0.213 0.257 0.931
I 0.084 0.468 0.240
I 0.886 0.498 0.772
I 0.375 0.511 0.722
I 0.110 0.311 0.595
I 0.216 0.752 0.931
I 0.773 0.573 0.387
I 0.768 0.065 0.385
I 0.081 0.963 0.240
I 0.608 0.336 0.543
I 0.399 0.370 0.075
I 0.397 0.862 0.073
I 0.721 0.749 0.931
I 0.590 0.957 0.240
I 0.384 0.996 0.773
I 0.874 0.013 0.722
I 0.609 0.812 0.595
I 0.719 0.257 0.930
I 0.269 0.072 0.390
Zn has 4 I at 2.60–2.62 Å; Fe has 6 I at 2.79–2.86 Å; Ni has 6 I at 2.75–2.79 Å.
By those neighbours, the Zn polyhedra share corners with one another and form sheets; the Fe polyhedra share edges with one another and form isolated groups and sheets; the Ni polyhedra share edges with one another and form isolated groups and sheets. All the bonds between cations and anions together form sheets.

A calculation below may use another cell or other axes, or relax the structure again.

## Magnetism of ZnFeNiI6, polymorph F2

These runs look for the magnetic ground state. They fix a Hubbard U, try several fillings of the open shells, and go on to compare spin orders where there are any to compare.

Starting structure, polymorph F2 (a further ordering), as r²SCAN+rVV10 relaxed it
atoms  volume (Å³ an atom)
36     33.278

Our DFT code, linear response in r²SCAN+U, polymorph F2, in a first state, with U in = Fe 4.0 eV, Ni 4.0 eV, cell repeated 1×1×1
Crystal: 36 atoms, lattice volume = 1198.023 Å³
Fe (atom 0 and its equivalents): n₀ = 6.2894, χ₀ = -0.1069 eV⁻¹, χ = -0.0787 eV⁻¹, U = 3.358 eV
Fe (atom 1 and its equivalents): n₀ = 6.2881, χ₀ = -0.1070 eV⁻¹, χ = -0.0787 eV⁻¹, U = 3.356 eV
Fe (atom 2 and its equivalents): n₀ = 6.2853, χ₀ = -0.1061 eV⁻¹, χ = -0.0783 eV⁻¹, U = 3.347 eV
Fe (atom 3 and its equivalents): n₀ = 6.2849, χ₀ = -0.1059 eV⁻¹, χ = -0.0782 eV⁻¹, U = 3.346 eV
Ni (atom 4 and its equivalents): n₀ = 8.4055, χ₀ = -0.1797 eV⁻¹, χ = -0.1055 eV⁻¹, U = 3.917 eV
Ni (atom 5 and its equivalents): n₀ = 8.4031, χ₀ = -0.1777 eV⁻¹, χ = -0.1049 eV⁻¹, U = 3.909 eV
Ni (atom 6 and its equivalents): n₀ = 8.4026, χ₀ = -0.1773 eV⁻¹, χ = -0.1047 eV⁻¹, U = 3.908 eV
Ni (atom 7 and its equivalents): n₀ = 8.4061, χ₀ = -0.1799 eV⁻¹, χ = -0.1055 eV⁻¹, U = 3.917 eV

Our DFT code, linear response in r²SCAN+U, polymorph F2, in the lowest state of the search below, with U in = Fe 3.35 eV, Ni 3.91 eV, cell repeated 1×1×1
Crystal: 36 atoms, lattice volume = 1198.023 Å³
Fe (atom 0 and its equivalents): n₀ = 6.3108, χ₀ = -0.1178 eV⁻¹, χ = -0.0831 eV⁻¹, U = 3.545 eV
Fe (atom 1 and its equivalents): n₀ = 6.3095, χ₀ = -0.1178 eV⁻¹, χ = -0.0831 eV⁻¹, U = 3.542 eV
Fe (atom 2 and its equivalents): n₀ = 6.3065, χ₀ = -0.1170 eV⁻¹, χ = -0.0827 eV⁻¹, U = 3.541 eV
Fe (atom 3 and its equivalents): n₀ = 6.3060, χ₀ = -0.1169 eV⁻¹, χ = -0.0827 eV⁻¹, U = 3.540 eV
Ni (atom 4 and its equivalents): n₀ = 8.4093, χ₀ = -0.1815 eV⁻¹, χ = -0.1050 eV⁻¹, U = 4.018 eV
Ni (atom 5 and its equivalents): n₀ = 8.4070, χ₀ = -0.1797 eV⁻¹, χ = -0.1044 eV⁻¹, U = 4.013 eV
Ni (atom 6 and its equivalents): n₀ = 8.4065, χ₀ = -0.1793 eV⁻¹, χ = -0.1043 eV⁻¹, U = 4.012 eV
Ni (atom 7 and its equivalents): n₀ = 8.4098, χ₀ = -0.1817 eV⁻¹, χ = -0.1050 eV⁻¹, U = 4.019 eV



Occupation-matrix control in r²SCAN+U, polymorph F2, Fe with 6 electrons: 9 of 9 starts converged (the shell has 5 high-spin fillings), and the lowest 9 are listed
start                         above lowest (eV an ion)  gap (eV)  moments (μB)
↑ z2 xz yz x2-y2 xy, ↓ xz     0.0000                    1.89      Fe |m| 3.65 to 3.65 Ni |m| 1.60 to 1.60 I |m| 0.00 to 0.12
↑ z2 xz yz x2-y2 xy, ↓ xy     0.0001                    1.89      Fe |m| 3.65 to 3.65 Ni |m| 1.60 to 1.60 I |m| 0.00 to 0.12
↑ z2 xz yz x2-y2 xy, ↓ yz     0.0062                    1.82      Fe |m| 3.65 to 3.65 Ni |m| 1.60 to 1.61 I |m| 0.00 to 0.13
↑ z2 xz yz x2-y2 xy, ↓ x2-y2  0.6166                    1.05      Fe |m| 3.68 to 3.69 Ni |m| 1.60 to 1.61 I |m| 0.00 to 0.13
↑ z2 xz yz x2-y2 xy, ↓ z2     0.6643                    0.95      Fe |m| 3.68 to 3.69 Ni |m| 1.60 to 1.61 I |m| 0.00 to 0.12
↑ xz x2-y2 xy, ↓ xz x2-y2 xy  1.0880                    0.85      Fe |m| 0.02 to 2.08 Ni |m| 1.60 to 1.61 I |m| 0.00 to 0.11
↑ xz yz x2-y2 xy, ↓ yz xy     1.0888                    0.83      Fe |m| 2.07 to 2.07 Ni |m| 1.60 to 1.61 I |m| 0.00 to 0.11
↑ xz yz x2-y2 xy, ↓ xz xy     1.4268                    0.21      Fe |m| 2.25 to 2.28 Ni |m| 1.60 to 1.61
↑ xz yz xy, ↓ xz yz xy        2.0688                    1.97      Fe |m| 0.02 to 0.02 Ni |m| 1.60 to 1.60

Occupation-matrix control in r²SCAN+U, polymorph F2, Ni with 8 electrons: 12 of 12 starts converged (the shell has 10 high-spin fillings), and the lowest 10 are listed
start                               above lowest (eV an ion)  gap (eV)  moments (μB)
↑ z2 xz yz x2-y2 xy, ↓ xz yz xy     0.0000                    1.89      Fe |m| 3.65 to 3.65 Ni |m| 1.60 to 1.60 I |m| 0.00 to 0.12
↑ z2 xz yz x2-y2 xy, ↓ z2 xz yz     0.0000                    1.89      Fe |m| 3.65 to 3.65 Ni |m| 1.60 to 1.60 I |m| 0.00 to 0.12
↑ z2 xz yz x2-y2 xy, ↓ z2 yz x2-y2  0.0000                    1.89      Fe |m| 3.65 to 3.65 Ni |m| 1.60 to 1.60 I |m| 0.00 to 0.12
↑ z2 xz yz x2-y2 xy, ↓ z2 x2-y2 xy  0.0000                    1.89      Fe |m| 3.65 to 3.65 Ni |m| 1.60 to 1.60 I |m| 0.00 to 0.12
↑ z2 xz yz x2-y2 xy, ↓ z2 xz x2-y2  0.3523                    1.23      Fe |m| 3.65 to 3.66 Ni |m| 0.07 to 1.60 I |m| 0.00 to 0.12
↑ z2 xz yz x2-y2 xy, ↓ z2 xz xy     0.6823                    1.27      Fe |m| 3.65 to 3.67 Ni |m| 1.69 to 1.70 I |m| 0.00 to 0.15
↑ z2 xz yz x2-y2 xy, ↓ xz x2-y2 xy  0.6823                    1.27      Fe |m| 3.65 to 3.67 Ni |m| 1.69 to 1.70 I |m| 0.00 to 0.15
↑ z2 xz yz x2-y2 xy, ↓ z2 yz xy     0.6868                    1.32      Fe |m| 3.65 to 3.66 Ni |m| 1.69 to 1.70 I |m| 0.00 to 0.12
↑ z2 xz yz x2-y2 xy, ↓ yz x2-y2 xy  0.6868                    1.32      Fe |m| 3.65 to 3.66 Ni |m| 1.69 to 1.70 I |m| 0.00 to 0.12
↑ z2 xz yz x2-y2 xy, ↓ xz yz x2-y2  0.6944                    1.22      Fe |m| 3.65 to 3.65 Ni |m| 1.70 to 1.71 I |m| 0.00 to 0.12

U-ramping in r²SCAN+U, polymorph F2
share of U  E (eV)         gap (eV)
0           -235315.52584  0.553
0.1         -235314.86766  0.778
0.2         -235314.23258  1.005
0.4         -235313.02143  1.318
0.6         -235311.88103  1.493
0.8         -235310.80741  1.671
1           -235309.80003  1.827

The routes to the ground state at that U, polymorph F2. Each is named for its start, which the run is free to leave. The fillings tried have the nominal charge's count of electrons, or one within an electron of it. Where none of them beat the state that the search began with, an element's lowest filling is that state's
route                          E (eV)         gap (eV)  moments (μB)
lowest of all                  -235309.81747  1.89      Fe +3.65,+3.65,+3.65,+3.65 Ni +1.60,+1.60,+1.60,+1.60 I |m| 0.00 to 0.12
each element's lowest filling  -235309.81747  1.89      Fe +3.65,+3.65,+3.65,+3.65 Ni +1.60,+1.60,+1.60,+1.60 I |m| 0.00 to 0.12
Our code's search              -235309.81746  1.89      Fe +3.65,+3.65,+3.65,+3.65 Ni +1.60,+1.60,+1.60,+1.60 I |m| 0.00 to 0.12
U-ramping                      -235309.80003  1.827     Fe +3.65,+3.66,+3.65,+3.66 Ni +1.60,+1.61,+1.59,+1.60 I |m| 0.00 to 0.12

Unlike fillings after relaxation of the cell and atoms in r²SCAN+U+D4, polymorph F2. The spin orders are calculated on filling 1
state      atoms  volume (Å³ an atom)  space group  E (eV)         gap (eV)  moments (μB)
filling 1  36     34.526               P1           -235314.37234  1.92      Fe +3.67,+3.67,+3.68,+3.68 Ni +1.62,+1.62,+1.62,+1.62 I |m| 0.00 to 0.11
filling 2  36     34.48                P1           -235314.37115  1.915     Fe +3.67,+3.67,+3.68,+3.68 Ni +1.62,+1.62,+1.62,+1.62 I |m| 0.00 to 0.11
filling 3  36     34.28                P1           -235311.4847   1.173     Fe +3.67,+3.67,+3.67,+3.67 Ni -0.14,-0.06,-0.09,-0.12 I |m| 0.00 to 0.10

The same in HSE06+D4, polymorph F2
state      E (eV)         gap (eV)  moments (μB)
filling 1  -234997.60205  2.361     Fe +3.65,+3.65,+3.66,+3.66 Ni +1.58,+1.58,+1.58,+1.58 I |m| 0.00 to 0.13
filling 3  -234995.4075   1.957     Fe +3.65,+3.65,+3.65,+3.64 Ni -0.01,-0.00,-0.02,-0.00 I |m| 0.00 to 0.11

The primitive cell to which the supercells and wavevectors below refer, and its spins, polymorph F2
a =   8.0754   0.0013  -0.0139  (Å; length 8.075)
b =  -3.9685   7.0902   0.0196  (Å; length 8.125)
c =  -1.0283  -1.7812  21.7052  (Å; length 21.802)
element  fractional position   moment (μB)
Fe       0.6197 0.0717 0.1602  +3.67
Fe       0.1204 0.0711 0.1605  +3.67
Fe       0.3745 0.6545 0.8467  +3.68
Fe       0.8746 0.1545 0.8468  +3.68
Ni       0.3738 0.1553 0.8477  +1.62
Ni       0.1198 0.5713 0.1602  +1.62
Ni       0.6201 0.5714 0.1604  +1.62
Ni       0.8738 0.6553 0.8476  +1.62

Collinear spin orders in r²SCAN+U, polymorph F2: the lowest 14 of 38, each against parallel spins in its own supercell (rows of the matrix on the primitive cell)
supercell    spins             above parallel (meV a primitive cell)  gap (eV)
101/011/002  dduududduudduduu  -12.328                                2.08
110/020/001  uudddduddduuuudu  -12.221                                2.08
100/010/001  uuddduud          -8.968                                 1.99
101/010/002  uuuduuuddddudddu  -5.047                                 2.04
101/010/002  dduduuuduududddu  -4.155                                 2.07
101/010/002  dduuuuduudddddud  -2.618                                 2.03
101/011/002  udddddddduuuuduu  -2.083                                 1.96
101/011/002  dduuduuduuduuddu  -1.575                                 2.07
101/010/002  udduduuuduuduudd  -1.180                                 1.97
101/011/002  ddududduuuddduud  -1.082                                 2.06
100/020/001  ddudduuuuuduuddd  -1.071                                 2.04
100/011/002  ddudduuuuuduuddd  -0.075                                 2.04
101/010/002  uduuuddududdddud  0.095                                  1.97
100/020/001  duduudddududduuu  1.298                                  2.04

The order that is called the lowest from here on, polymorph F2
dduududduudduduu in 101/011/002

Heisenberg fit, E = −Σ J s·s′ over pairs of unit spins within 13.5 Å, polymorph F2: 38 orders, rms energy 23.789 meV, rms miss of an order that is left out 4.961 meV
pair   distance (Å)  pairs a cell  J (meV)         error (meV)
Fe–Fe  4.03–4.10     4             -0.099          0.382
Fe–Fe  6.99–7.18     5             0.357           0.381
Fe–Fe  7.20–7.22     2             0.147           0.454
Fe–Fe  8.08–8.28     14            -0.688          0.143
Fe–Fe  8.28–8.28     1             not determined
Fe–Fe  9.15–9.27     6             not determined
Fe–Fe  10.69–10.87   12            not determined
Fe–Fe  10.89–10.90   2             not determined
Fe–Fe  11.51–11.69   3             not determined
Fe–Fe  12.11–12.29   7             not determined
Fe–Fe  12.33–12.39   3             not determined
Fe–Ni  4.03–4.10     16            1.110           0.189
Fe–Ni  6.98–7.18     19            -0.016          0.217
Fe–Ni  7.20–7.22     3             -0.270          0.404
Fe–Ni  8.24–8.28     6             -0.507          0.179
Fe–Ni  9.15–9.27     12            not determined
Fe–Ni  10.65–10.85   39            0.082           0.101
Fe–Ni  10.87–10.90   5             not determined
Fe–Ni  11.49–11.69   6             -0.034          0.113
Fe–Ni  12.10–12.29   22            not determined
Fe–Ni  12.32–12.38   6             not determined
Ni–Ni  4.04–4.10     4             2.765           0.412
Ni–Ni  6.99–7.18     6             -0.005          0.346
Ni–Ni  7.20–7.20     1             -0.172          0.612
Ni–Ni  8.08–8.25     15            -0.837          0.128
Ni–Ni  9.15–9.26     6             not determined
Ni–Ni  10.69–10.89   14            0.112           0.116
Ni–Ni  11.49–11.67   3             not determined
Ni–Ni  12.11–12.29   7             not determined
Ni–Ni  12.32–12.38   3             not determined

Our DFT code, HSE06, polymorph F2, the lowest order, run in supercell 101/011/002
Crystal: 72 atoms, lattice volume = 2485.871 Å³
Magnetization: 0.0000 μB (592.0000 up, 592.0000 down)
Absolute magnetization: 47.7049 μB (∫|ρ↑−ρ↓|, with the PAW one-centre terms)
E sigma→0 (E₀):  -469973.032381 eV

Our DFT code, HSE06, polymorph F2, a rival (uuddduud in 100/010/001), run in supercell 101/011/002
Crystal: 72 atoms, lattice volume = 2485.871 Å³
Magnetization: 0.0000 μB (592.0000 up, 592.0000 down)
Absolute magnetization: 49.1963 μB (∫|ρ↑−ρ↓|, with the PAW one-centre terms)
E sigma→0 (E₀):  -469973.017094 eV

Classical Monte Carlo on the fitted couplings, without anisotropy, polymorph F2. Those that aren't determined keep the damped fit's own values. The order parameter m is the root of the spins' share in their strongest wavevector, and the other columns are the largest cell's. χ is from the net moment's mean square with nothing subtracted, so in a cell with a net moment it grows with the cell
T (K)  m, 576 spins  m, 1024 spins  m, 4608 spins  C (k_B a spin)  χ (μB/T a spin)  net moment / saturation  wavevector
1.63   0.484         0.498          0.474          1.02            0.0834           0.004                    0.417 0.75 0.25
2.02   0.481         0.480          0.532          1.06            0.09             0.005                    0.417 0.75 0.25
2.68   0.469         0.491          0.521          0.84            0.0947           0.005                    0.417 0.75 0
3.55   0.487         0.492          0.435          1.36            0.0927           0.006                    0.417 0.75 0
4.71   0.441         0.353          0.426          1.35            0.106            0.008                    0.417 0.75 0.5
5.83   0.373         0.274          0.164          1.30            0.118            0.009                    0.5 0.333 0.5
7.74   0.283         0.216          0.119          1.07            0.102            0.010                    0.5 0.333 0.75
10     0.249         0.196          0.102          1.02            0.106            0.011                    0.417 0.667 0.5

Peaks in that Monte Carlo, polymorph F2
spins  peak of m's variance (K)  maximum of smoothed C (K)  its height (k_B a spin)
576    5.14                      5.43                       1.51
1024   2.95                      3.81                       1.54
4608   5.08                      5.06                       1.80
peak of m's variance for 8 sets of couplings drawn from the fit's errors, each cooled through half as many temperatures, 576 spins (K): 9.46, 2.81, 4.11, 5.49, 5.23, 4.17, 2.52, 7.24
their standard deviation (K): 2.31
m at the lowest temperature (1.63 K), from the smallest cell to the largest: 0.484, 0.498, 0.474
the largest cell's strongest wavevector at the 19 temperatures below the peak: 0.417 0.75 0.25 at 9; 0.417 0.75 0 at 6; 0.417 0.75 0.5 at 4
its highest m there: 0.539, too low to establish an order with one wavevector

The lowest order after its own relaxation in r²SCAN+U+D4, polymorph F2. A supercell has its own k-mesh, so this energy doesn't compare with the primitive cell's
state         atoms  volume (Å³ an atom)  space group  E (eV)         gap (eV)  moments (μB)
lowest order  72     34.443               P1           -470628.99722  2.036     Fe -3.67,-3.67,+3.68,+3.68,+3.67,+3.67,-3.68,-3.68 Ni -1.62,+1.62,-1.62,-1.62,+1.62,-1.62,+1.62,+1.62 I |m| 0.00 to 0.10



Our DFT code, the lowest of the runs with spin–orbit coupling, polymorph F2. Fully relativistic potentials give this energy a zero of its own.
r²SCAN+U gives a shell that isn't half full too little orbital moment, in an f shell by several times, so its orbital and total moments here are unreliable
Magnetization: |M| = 0.0000 μB,  M = (+0.0000, +0.0000, +0.0000) μB
E sigma→0 (E₀):  -470003.666279 eV
--- Hubbard shell moments (per corrected site; Tr N in electrons; μ in μ_B) ---
  shell 0 (Fe): Tr N=6.3004  μ_S=(+0.0001, -2.6036, -2.6036)  μ_L=(-0.0005, -0.0531, -0.0527)  μ=(-0.0004, -2.6568, -2.6563)
  shell 1 (Fe): Tr N=6.2991  μ_S=(+0.0001, -2.6045, -2.6045)  μ_L=(-0.0004, -0.0532, -0.0525)  μ=(-0.0004, -2.6577, -2.6570)
  shell 2 (Fe): Tr N=6.2946  μ_S=(+0.0001, +2.6075, +2.6074)  μ_L=(+0.0015, +0.0529, +0.0524)  μ=(+0.0016, +2.6603, +2.6598)
  shell 3 (Fe): Tr N=6.2945  μ_S=(+0.0001, +2.6075, +2.6075)  μ_L=(+0.0015, +0.0528, +0.0524)  μ=(+0.0016, +2.6603, +2.6599)
  shell 4 (Ni): Tr N=8.3938  μ_S=(+0.0001, -1.1232, -1.1231)  μ_L=(-0.0001, -0.0490, -0.0498)  μ=(+0.0000, -1.1721, -1.1730)
  (the other shells' lines are left out)

Our DFT code, high-frequency dielectric tensor by linear response in HSE06, polymorph F2, and the hybrid's share of exact exchange
  4.740    0.014    0.004
  0.014    4.696    0.003
  0.004    0.003    3.770
3 / trace = 3 / 13.206 = 0.227
Our DFT code warned that the k-mesh looks too coarse for this response.

On the structure relaxed in r2SCAN+EpsX+D4, polymorph F2 (72 atoms, P1, 33.767 Å³ an atom). The gaps are between the points of a coarse k-mesh, and so are upper limits
method and order                E (eV)         gap (eV)  net moment (μB)  moments (μB)
r2SCAN+EpsX+D4, lowest order    -470618.87455  3.669     0.0              Fe -3.67,-3.67,+3.67,+3.67,+3.67,+3.67,-3.67,-3.67 Ni -1.63,+1.63,-1.63,-1.63,+1.63,-1.63,+1.63,+1.63 I |m| 0.00 to 0.11
r2SCAN+EpsX+D4, parallel spins  -470618.86318  3.512     48.0             Fe +3.67,+3.67,+3.67,+3.67,+3.67,+3.67,+3.67,+3.67 Ni +1.63,+1.63,+1.63,+1.63,+1.63,+1.63,+1.63,+1.63 I |m| 0.00 to 0.12
HSE06+D4, lowest order          -469995.83675  2.565     0.0              Fe -3.63,-3.63,+3.64,+3.64,+3.63,+3.63,-3.64,-3.64 Ni -1.56,+1.56,-1.56,-1.56,+1.56,-1.56,+1.56,+1.56 I |m| 0.00 to 0.12

The lowest order's own cell after that relaxation, and its moments over 0.3 μB, polymorph F2
a =   4.0891   7.0542   0.0035  (Å; length 8.154)
b =  11.9264  -7.0137  -0.0457  (Å; length 13.836)
c =  -6.9641   1.7470 -21.5295  (Å; length 22.695)
element  fractional position   moment (μB)
Fe       0.2652 0.1938 0.8400  -3.67
Fe       0.0150 0.9441 0.8397  -3.67
Fe       0.0916 0.4368 0.1531  +3.67
Fe       0.0915 0.9369 0.1531  +3.67
Ni       0.8409 0.6855 0.1522  -1.63
Ni       0.2652 0.6937 0.8399  +1.63
Ni       0.5151 0.9441 0.8398  -1.63
Ni       0.3411 0.6858 0.1522  -1.63
Fe       0.7652 0.6938 0.8400  +3.67
Fe       0.5150 0.4441 0.8397  +3.67
Fe       0.5916 0.9368 0.1531  -3.67
Fe       0.5915 0.4369 0.1531  -3.67
Ni       0.3409 0.1855 0.1522  +1.63
Ni       0.7652 0.1937 0.8399  -1.63
Ni       0.0151 0.4441 0.8398  +1.63
Ni       0.8411 0.1858 0.1522  +1.63

### Limits

An order is the lowest only among the collinear ones that were tried, and on the one state of the open shells that they started from. Any temperature is for classical spins with fitted couplings. For an open f shell that isn't half filled, those leave out the shell's large anisotropy, and the temperature is no prediction.

## The Hubbard U of ZnFeNiI6, polymorph F2

Semilocal functionals spread the electrons of a partly filled d or f shell too far, because each electron partly repels itself. DFT+U adds a penalty on fractional occupations of that shell, and its strength U has to come from somewhere. Here it is calculated in two ways, in VASP 6.6.1 with r²SCAN.

The structure is a low state of polymorph F2 (P1). These are its lattice vectors in Å, and its atoms with their fractional coordinates:

```
   8.0182    0.0044   -0.0066
  -3.9377    7.0070    0.0102
  -1.0028   -1.7782   21.3159
1 Fe 0.6185 0.0707 0.1605
2 Fe 0.1179 0.0698 0.1609
3 Fe 0.3770 0.6579 0.8465
4 Fe 0.8756 0.1564 0.8466
5 Ni 0.3754 0.1589 0.8481
6 Ni 0.1183 0.5701 0.1605
7 Ni 0.6183 0.5700 0.1606
8 Ni 0.8757 0.6586 0.8480
9 Zn 0.4899 0.3446 0.4547
10 Zn 0.7672 0.1216 0.5554
11 Zn 0.9900 0.8449 0.4544
12 Zn 0.2670 0.6217 0.5554
13 I 0.3004 0.9156 0.2357
14 I 0.4373 0.2249 0.0869
15 I 0.1556 0.1475 0.3908
16 I 0.0621 0.0071 0.9196
17 I 0.5586 0.0124 0.9213
18 I 0.6879 0.3105 0.7767
19 I 0.4300 0.7139 0.0885
20 I 0.4644 0.9554 0.6193
21 I 0.4565 0.4372 0.5694
22 I 0.6739 0.1546 0.4408
23 I 0.6944 0.8014 0.7720
24 I 0.7985 0.9160 0.2340
25 I 0.8077 0.4264 0.2331
26 I 0.9302 0.7136 0.0891
27 I 0.6555 0.6463 0.3910
28 I 0.5624 0.5077 0.9195
29 I 0.0589 0.5125 0.9211
30 I 0.1882 0.8109 0.7766
31 I 0.9370 0.2241 0.0861
32 I 0.9643 0.4554 0.6192
33 I 0.9568 0.9373 0.5692
34 I 0.1742 0.6550 0.4407
35 I 0.1940 0.3014 0.7722
36 I 0.3056 0.4271 0.2317
```

### The U that matches a hybrid functional

A hybrid functional removes part of the same self-interaction error as a U does, with no parameter for each element. So one way to fix U is to ask at which value r²SCAN+U leaves the same moment on the open shell as HSE06 does. That moment measures how far the shell's electrons are shared with its neighbours. All these runs have the cell of 36 atoms, a 2×2×1 k-mesh and a cutoff of 500 eV, so that they can be compared directly. The U has Dudarev's form, in which it stands for U − J, and is the same on every open shell. Every run starts from the orbitals at U = 4 eV, directly or through its neighbours in U, and is restarted if it doesn't settle, sometimes from free atoms. The inputs shown are excerpts, and the cycles shown are the last start's last. HSE06 has PRECFOCK = Fast. In the tables of moments, ion 1 is Fe, ion 2 is Fe, ion 3 is Fe, ion 4 is Fe, ion 5 is Ni, ion 6 is Ni, ion 7 is Ni, ion 8 is Ni.

#### r²SCAN+U at U = 0 eV

```
DAV:  24    -0.754487467583E+03   -0.10937E-03   -0.15349E-04  3975   0.715E-02    0.304E-01
DAV:  25    -0.754487453848E+03    0.13734E-04   -0.17971E-05  2505   0.520E-02
   1 F= -.75448745E+03 E0= -.75448745E+03  d E =-.131161E-18  mag=    24.0000

 magnetization (x)
# of ion       s       p       d       f       tot
    1        0.017   0.012   3.408   0.000   3.437
    2        0.017   0.012   3.408   0.000   3.436
    3        0.017   0.012   3.408   0.000   3.437
    4        0.017   0.012   3.410   0.000   3.439
    5        0.003  -0.002   1.442   0.000   1.443
    6        0.001  -0.003   1.435  -0.000   1.433
    7        0.001  -0.003   1.436  -0.000   1.434
    8       -0.001  -0.004   1.426  -0.000   1.421
```

| Spin | Highest filled level (eV) | Lowest empty level (eV) |
| --- | --- | --- |
| 1 | 3.0368 | 6.0431 |
| 2 | 3.4301 | 4.0126 |

The gap is 4.0126 − (3.4301) = 0.5825 eV.

#### r²SCAN+U at U = 2 eV

```
DAV:  14    -0.747764674218E+03   -0.81489E-04   -0.79418E-04  6045   0.178E-01    0.178E-01
DAV:  15    -0.747764657874E+03    0.16344E-04   -0.53243E-05  2970   0.135E-01
   1 F= -.74776466E+03 E0= -.74776466E+03  d E =-.890750E-54  mag=    24.0000

 magnetization (x)
# of ion       s       p       d       f       tot
    1        0.018   0.014   3.489   0.000   3.522
    2        0.018   0.014   3.491   0.000   3.523
    3        0.018   0.014   3.493   0.000   3.525
    4        0.018   0.014   3.493   0.000   3.526
    5        0.005   0.000   1.548   0.000   1.553
    6        0.003  -0.001   1.547  -0.000   1.549
    7        0.003  -0.001   1.548  -0.000   1.550
    8        0.002  -0.002   1.542  -0.000   1.541
```

| Spin | Highest filled level (eV) | Lowest empty level (eV) |
| --- | --- | --- |
| 1 | 2.8497 | 6.0024 |
| 2 | 2.8042 | 4.4666 |

The gap is 4.4666 − (2.8497) = 1.6169 eV.

#### r²SCAN+U at U = 4 eV

```
ENCUT = 500
LASPH = True
LMAXMIX = 6
EDIFF = 3.6e-05
ISMEAR = 0
SIGMA = 0.03
ISPIN = 2
LDAU = True
LDAUTYPE = 2
LDAUL = 2 2 -1 -1
LDAUU = 4 4 0 0
LDAUJ = 0 0 0 0
METAGGA = R2SCAN
ISTART = 0
ICHARG = 2
```

```
DAV:  38    -0.741903571457E+03   -0.13833E-03   -0.47617E-04  5190   0.175E-01    0.255E-02
DAV:  39    -0.741903584132E+03   -0.12675E-04   -0.85017E-05  3930   0.566E-02
   1 F= -.74190358E+03 E0= -.74190358E+03  d E =-.102992E-79  mag=    24.0000

 magnetization (x)
# of ion       s       p       d       f       tot
    1        0.019   0.016   3.561   0.000   3.597
    2        0.019   0.016   3.563   0.000   3.598
    3        0.019   0.016   3.565   0.000   3.601
    4        0.019   0.016   3.565   0.000   3.601
    5        0.007   0.002   1.644   0.000   1.653
    6        0.005   0.001   1.644  -0.000   1.651
    7        0.005   0.001   1.645   0.000   1.651
    8        0.004   0.000   1.641  -0.000   1.645
```

| Spin | Highest filled level (eV) | Lowest empty level (eV) |
| --- | --- | --- |
| 1 | 2.8029 | 5.9442 |
| 2 | 2.7933 | 5.0302 |

The gap is 5.0302 − (2.8029) = 2.2273 eV.

#### r²SCAN+U at U = 6 eV

```
DAV:  10    -0.736768453231E+03   -0.62722E-04   -0.10256E-03  7050   0.299E-01    0.782E-02
DAV:  11    -0.736768434478E+03    0.18754E-04   -0.13989E-04  4200   0.165E-01
   1 F= -.73676843E+03 E0= -.73676843E+03  d E =-.515492E-53  mag=    24.0000

 magnetization (x)
# of ion       s       p       d       f       tot
    1        0.020   0.018   3.619   0.000   3.657
    2        0.020   0.018   3.620   0.000   3.658
    3        0.020   0.018   3.622   0.000   3.660
    4        0.020   0.018   3.622   0.000   3.660
    5        0.009   0.004   1.723   0.000   1.736
    6        0.007   0.003   1.723   0.000   1.734
    7        0.007   0.003   1.724   0.000   1.734
    8        0.006   0.002   1.722  -0.000   1.730
```

| Spin | Highest filled level (eV) | Lowest empty level (eV) |
| --- | --- | --- |
| 1 | 2.8237 | 5.8941 |
| 2 | 2.8177 | 5.7036 |

The gap is 5.7036 − (2.8237) = 2.8799 eV.

#### r²SCAN+U at U = 8 eV

```
DAV:  11    -0.732221652276E+03   -0.44489E-04   -0.57720E-04  6315   0.194E-01    0.595E-02
DAV:  12    -0.732221649817E+03    0.24587E-05   -0.29132E-05  3150   0.704E-02
   1 F= -.73222165E+03 E0= -.73222165E+03  d E =-.103414E-42  mag=    24.0000

 magnetization (x)
# of ion       s       p       d       f       tot
    1        0.021   0.019   3.662   0.000   3.702
    2        0.020   0.020   3.663   0.000   3.703
    3        0.020   0.020   3.664   0.000   3.705
    4        0.021   0.020   3.664   0.000   3.705
    5        0.010   0.006   1.782   0.000   1.798
    6        0.009   0.005   1.782   0.000   1.796
    7        0.009   0.005   1.782   0.000   1.796
    8        0.008   0.004   1.781   0.000   1.793
```

| Spin | Highest filled level (eV) | Lowest empty level (eV) |
| --- | --- | --- |
| 1 | 2.8453 | 5.8540 |
| 2 | 2.8409 | 5.9793 |

The gap is 5.8540 − (2.8453) = 3.0087 eV.

#### r²SCAN+U at U = 10 eV

```
DAV:  11    -0.728135350945E+03   -0.92551E-05   -0.12587E-03  5895   0.473E-01    0.652E-02
DAV:  12    -0.728135362488E+03   -0.11543E-04   -0.16582E-04  4365   0.121E-01
   1 F= -.72813536E+03 E0= -.72813536E+03  d E =-.151968E-51  mag=    24.0000

 magnetization (x)
# of ion       s       p       d       f       tot
    1        0.021   0.021   3.695   0.000   3.737
    2        0.021   0.021   3.696   0.000   3.738
    3        0.021   0.021   3.697   0.000   3.739
    4        0.021   0.021   3.697   0.000   3.739
    5        0.011   0.008   1.823   0.000   1.841
    6        0.010   0.007   1.823   0.000   1.840
    7        0.010   0.007   1.823   0.000   1.840
    8        0.009   0.006   1.822   0.000   1.838
```

| Spin | Highest filled level (eV) | Lowest empty level (eV) |
| --- | --- | --- |
| 1 | 2.8616 | 5.8283 |
| 2 | 2.8581 | 6.0438 |

The gap is 5.8283 − (2.8616) = 2.9667 eV.

#### HSE06

```
ENCUT = 500
LASPH = True
LMAXMIX = 6
EDIFF = 0.000144
ISMEAR = 0
SIGMA = 0.03
ISPIN = 2
GGA = PE
LHFCALC = True
HFSCREEN = 0.20787
PRECFOCK = Fast
ISTART = 1
ICHARG = 0
```

```
DAV:   7    -0.146276767960E+03    0.17495E-03   -0.39069E-04  2940   0.185E-01    0.647E-02
DAV:   8    -0.146276636046E+03    0.13191E-03   -0.31186E-04  2760   0.176E-01
   1 F= -.14627664E+03 E0= -.14627664E+03  d E =-.140342E-73  mag=    24.0000

 magnetization (x)
# of ion       s       p       d       f       tot
    1        0.014   0.017   3.498   0.000   3.528
    2        0.014   0.016   3.499   0.000   3.529
    3        0.014   0.016   3.501   0.000   3.531
    4        0.014   0.016   3.501   0.000   3.531
    5        0.003  -0.001   1.561   0.000   1.563
    6        0.002  -0.002   1.561   0.000   1.561
    7        0.002  -0.002   1.562   0.000   1.561
    8        0.000  -0.003   1.557   0.000   1.555
```

| Spin | Highest filled level (eV) | Lowest empty level (eV) |
| --- | --- | --- |
| 1 | 2.5010 | 6.1950 |
| 2 | 2.3015 | 4.7656 |

The gap is 4.7656 − (2.5010) = 2.2646 eV.

#### Matching

The gap matches HSE06's at U = 4 + 2 × (2.2646 − 2.2273) / (2.8799 − 2.2273) = 4.11 eV. Between those runs, 0.1 eV of gap is worth 0.31 eV of U.

The gap reaches half of HSE06's at U = 0 + 2 × (1.1323 − 0.5825) / (1.6169 − 0.5825) = 1.06 eV. No shell that gets a U is given a lower one, so that the crystal stays clearly an insulator, as it is in HSE06.

Fe's mean moment is 3.4997 μB in HSE06, and 3.4915 and 3.5635 at U = 2 and 4 eV. So U = 2 + 2 × (3.4997 − 3.4915) / (3.5635 − 3.4915) = 2.23 eV. Atom by atom the same working gives 2.25, 2.22, 2.22, 2.22, and those that match have a standard deviation of 0.01 eV. The moment changes by 0.0360 μB per eV there, so its last printed digit is worth 0.03 eV. In quadrature these give ± 0.03 eV, which is numerical only.

Ni's mean moment is 1.5602 μB in HSE06, and 1.5462 and 1.6435 at U = 2 and 4 eV. So U = 2 + 2 × (1.5602 − 1.5462) / (1.6435 − 1.5462) = 2.29 eV. Atom by atom the same working gives 2.27, 2.29, 2.29, 2.30, and those that match have a standard deviation of 0.01 eV. The moment changes by 0.0486 μB per eV there, so its last printed digit is worth 0.02 eV. In quadrature these give ± 0.02 eV, which is numerical only.

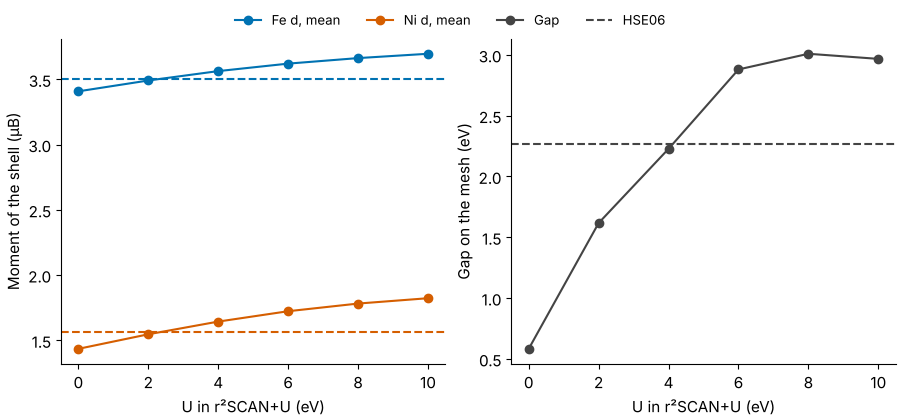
The open shell's moment (left) and the gap (right) in r²SCAN+U against U. The dashed lines are HSE06's values on the same cell and k-mesh.

### Linear response

The exact energy is straight between whole numbers of electrons, and a semilocal functional's is curved. DFT+U assumes that the same should hold for one shell. Linear response measures that curvature. The levels of one atom's shell are lowered by a small amount α, and the shell's electrons N are counted. With the density held the answer is χ₀ = dN/dα, which comes from the orbitals mixing anew, and in a metal also from their refilling. Once the density is self-consistent it is χ, which the electrons' repulsion has made smaller. Then U = 1/χ − 1/χ₀. In VASP the shift is LDAUTYPE = 3, whose LDAUU and LDAUJ lower the two spins' levels. It can't be joined with a U, so the state that answers is plain r²SCAN's. A meta-GGA's potential depends on the kinetic-energy density too, so that is held along with the density. The occupation matrices are held with them, which is why the bare count is read from the table of charges. Only the shifted atom's own answer is inverted, and not the matrix over all sites.

#### Fe (atom 3), in a cell of 36 atoms

The cell is the primitive one, which puts the shifted atom's nearest image 8.02 Å away, and the k-mesh is 3×3×1. The shifted atom is made a species of its own, so these outputs number the ions anew, with it as ion 1. Of the other Fe, ion 34 lies 7.09 Å from it, ion 35 lies 8.15 Å from it, ion 36 lies 4.04 Å from it.

The main lines of the ground state's input and its cycles, both from its last start if it needed several, the shell's occupation matrix for each spin, and the charges and moments:

```
ENCUT = 500
LASPH = True
LMAXMIX = 6
EDIFF = 7.2e-07
ISMEAR = 0
SIGMA = 0.03
ISPIN = 2
METAGGA = R2SCAN
LDAU = True
LDAUTYPE = 3
LDAUL = 2 -1 -1 -1 2
LDAUU = 0 0 0 0 0
LDAUJ = 0 0 0 0 0
ISTART = 0
ICHARG = 2
```

```
       N       E                     dE             d eps       ncg     rms          rms(c)
DAV:   1     0.676416408181E+04    0.67642E+04   -0.12241E+05  5058   0.209E+03
DAV:   2     0.104051799213E+04   -0.57236E+04   -0.54794E+04  5661   0.885E+02
DAV:   3    -0.450649933398E+03   -0.14912E+04   -0.13883E+04  8307   0.645E+02
DAV:   4    -0.766447649134E+03   -0.31580E+03   -0.28847E+03  8790   0.421E+02
DAV:   5    -0.836210917427E+03   -0.69763E+02   -0.65966E+02  8781   0.274E+02
DAV:   6    -0.853381284169E+03   -0.17170E+02   -0.16635E+02  8880   0.125E+02    0.631E+01
DAV:   7    -0.753415942871E+03    0.99965E+02   -0.34966E+02  8043   0.261E+02    0.433E+01
DAV:   8    -0.751569482343E+03    0.18465E+01   -0.76169E+01  8088   0.199E+02    0.291E+01
DAV:   9    -0.752598005298E+03   -0.10285E+01   -0.19717E+01  8736   0.634E+01    0.175E+01
DAV:  10    -0.754601884156E+03   -0.20039E+01   -0.11432E+01  7863   0.496E+01    0.253E+01
DAV:  11    -0.754769161294E+03   -0.16728E+00   -0.12545E+01  8268   0.335E+01    0.244E+01
DAV:  12    -0.753287450549E+03    0.14817E+01   -0.31096E+00  7998   0.265E+01    0.104E+01
DAV:  13    -0.754123970730E+03   -0.83652E+00   -0.37573E+00  8106   0.257E+01    0.156E+01
DAV:  14    -0.753893522843E+03    0.23045E+00   -0.44677E+00  8268   0.211E+01    0.747E+00
DAV:  15    -0.754255463854E+03   -0.36194E+00   -0.60185E-01  8415   0.101E+01    0.593E+00
DAV:  16    -0.754242522415E+03    0.12941E-01   -0.12002E-01  8763   0.336E+00    0.571E+00
DAV:  17    -0.754552084813E+03   -0.30956E+00   -0.15481E-01  8109   0.777E+00    0.416E+00
DAV:  18    -0.754670668421E+03   -0.11858E+00   -0.35690E-01  8736   0.107E+01    0.206E+00
DAV:  19    -0.754697469954E+03   -0.26802E-01   -0.14207E-01  8730   0.469E+00    0.124E+00
DAV:  20    -0.754708651696E+03   -0.11182E-01   -0.34385E-02  8538   0.402E+00    0.813E-01
DAV:  21    -0.754712203756E+03   -0.35521E-02   -0.15078E-02  8646   0.213E+00    0.660E-01
DAV:  22    -0.754712821318E+03   -0.61756E-03   -0.92063E-03  8592   0.159E+00    0.446E-01
DAV:  23    -0.754713039391E+03   -0.21807E-03   -0.77263E-03  8673   0.141E+00    0.310E-01
DAV:  24    -0.754713241976E+03   -0.20258E-03   -0.33793E-03  8664   0.846E-01    0.271E-01
DAV:  25    -0.754713374945E+03   -0.13297E-03   -0.93450E-04  8808   0.319E-01    0.249E-01
DAV:  26    -0.754714156723E+03   -0.78178E-03   -0.35728E-03  8439   0.744E-01    0.192E-01
DAV:  27    -0.754714834230E+03   -0.67751E-03   -0.49707E-03  8628   0.823E-01    0.199E-01
DAV:  28    -0.754715290699E+03   -0.45647E-03   -0.17775E-03  8601   0.427E-01    0.164E-01
DAV:  29    -0.754715956015E+03   -0.66532E-03   -0.25470E-03  8322   0.597E-01    0.152E-01
DAV:  30    -0.754716684012E+03   -0.72800E-03   -0.42490E-03  8385   0.701E-01    0.141E-01
DAV:  31    -0.754717422493E+03   -0.73848E-03   -0.58219E-03  8268   0.767E-01    0.131E-01
DAV:  32    -0.754718141134E+03   -0.71864E-03   -0.28903E-03  8673   0.470E-01    0.125E-01
DAV:  33    -0.754718168646E+03   -0.27512E-04   -0.56509E-04  8097   0.250E-01    0.112E-01
DAV:  34    -0.754718513140E+03   -0.34449E-03   -0.83833E-04  8511   0.347E-01    0.937E-02
DAV:  35    -0.754718915219E+03   -0.40208E-03   -0.32357E-03  8223   0.587E-01    0.119E-01
DAV:  36    -0.754719255854E+03   -0.34064E-03   -0.10664E-03  8457   0.234E-01    0.111E-01
DAV:  37    -0.754719394271E+03   -0.13842E-03   -0.36938E-04  8223   0.185E-01    0.101E-01
DAV:  38    -0.754719472104E+03   -0.77833E-04   -0.18333E-04  8232   0.117E-01    0.743E-02
DAV:  39    -0.754719611035E+03   -0.13893E-03   -0.39513E-04  7827   0.197E-01    0.706E-02
DAV:  40    -0.754719774592E+03   -0.16356E-03   -0.80739E-04  8034   0.283E-01    0.714E-02
DAV:  41    -0.754719907159E+03   -0.13257E-03   -0.45466E-04  8232   0.202E-01    0.671E-02
DAV:  42    -0.754720039581E+03   -0.13242E-03   -0.22178E-03  7917   0.575E-01    0.895E-02
DAV:  43    -0.754720293300E+03   -0.25372E-03   -0.10939E-03  8412   0.272E-01    0.105E-01
DAV:  44    -0.754720415346E+03   -0.12205E-03   -0.86350E-04  8385   0.338E-01    0.648E-02
DAV:  45    -0.754720553833E+03   -0.13849E-03   -0.65575E-04  8403   0.198E-01    0.599E-02
DAV:  46    -0.754720579829E+03   -0.25997E-04   -0.95396E-05  7989   0.644E-02    0.591E-02
DAV:  47    -0.754720568328E+03    0.11501E-04   -0.67332E-05  7368   0.793E-02    0.518E-02
DAV:  48    -0.754719867956E+03    0.70037E-03   -0.32349E-03  7881   0.676E-01    0.899E-02
DAV:  49    -0.754720123199E+03   -0.25524E-03   -0.74197E-04  8313   0.168E-01    0.698E-02
DAV:  50    -0.754720263233E+03   -0.14003E-03   -0.19748E-04  8115   0.176E-01    0.672E-02
DAV:  51    -0.754720351752E+03   -0.88520E-04   -0.23575E-04  8070   0.174E-01    0.683E-02
DAV:  52    -0.754720395288E+03   -0.43536E-04   -0.88995E-05  7260   0.878E-02    0.651E-02
DAV:  53    -0.754720411833E+03   -0.16545E-04   -0.30607E-05  6396   0.470E-02    0.637E-02
DAV:  54    -0.754720439165E+03   -0.27331E-04   -0.26078E-05  5604   0.516E-02    0.643E-02
DAV:  55    -0.754720510931E+03   -0.71766E-04   -0.15868E-04  7233   0.146E-01    0.683E-02
DAV:  56    -0.754720503749E+03    0.71815E-05   -0.48088E-05  7665   0.333E-02    0.635E-02
DAV:  57    -0.754720528973E+03   -0.25224E-04   -0.26147E-05  5307   0.676E-02    0.626E-02
DAV:  58    -0.754720523731E+03    0.52429E-05   -0.77786E-06  5235   0.141E-02    0.616E-02
DAV:  59    -0.754720519223E+03    0.45072E-05   -0.13406E-06  3480   0.147E-02    0.613E-02
DAV:  60    -0.754720524546E+03   -0.53223E-05   -0.12918E-06  3471   0.191E-02    0.608E-02
DAV:  61    -0.754720524911E+03   -0.36503E-06   -0.11177E-06  3651   0.789E-03
   1 F= -.75472052E+03 E0= -.75472052E+03  d E =-.184061E-35  mag=    24.0000
```

```
spin component  1
  0.9106 -0.0038  0.0001 -0.0101 -0.0046
 -0.0038  0.9185  0.0000 -0.0025 -0.0135
  0.0001  0.0000  0.9112 -0.0011 -0.0009
 -0.0101 -0.0025 -0.0011  0.9209 -0.0043
 -0.0046 -0.0135 -0.0009 -0.0043  0.9062
spin component  2
  0.2006  0.1525  0.0265  0.0595  0.2603
  0.1525  0.2819  0.0264  0.1187  0.2069
  0.0265  0.0264  0.0251  0.0017  0.0273
  0.0595  0.1187  0.0017  0.1879  0.1597
  0.2603  0.2069  0.0273  0.1597  0.4541
```

```
 total charge
# of ion       s       p       d       f       tot
    1        2.115   6.256   5.694   0.003  14.068
   34        2.115   6.257   5.692   0.003  14.068
   35        2.114   6.256   5.695   0.003  14.070
   36        2.115   6.256   5.694   0.003  14.068

 magnetization (x)
# of ion       s       p       d       f       tot
    1        0.017   0.012   3.408   0.000   3.438
   34        0.017   0.013   3.412   0.000   3.442
   35        0.017   0.012   3.405   0.000   3.434
   36        0.017   0.012   3.409   0.000   3.438
```

The two traces add to 4.5674 + 1.1496 = 5.7170 d electrons. The table of charges is a slightly different projection, and has 5.694. A run with the density held has this input, and a self-consistent one ICHARG = 1 in place of 11:

```
ENCUT = 500
LASPH = True
LMAXMIX = 6
EDIFF = 7.2e-07
ISMEAR = 0
SIGMA = 0.03
ISPIN = 2
METAGGA = R2SCAN
LDAU = True
LDAUTYPE = 3
LDAUL = 2 -1 -1 -1 2
LDAUU = 0.1 0.0 0.0 0.0 0.0
LDAUJ = 0.1 0.0 0.0 0.0 0.0
ISTART = 1
ICHARG = 11
```

With the density held, and LDAUU = 0 and LDAUJ = 0, which should give back the ground state:

```
DAV:   5    -0.754720525502E+03   -0.16727E-07   -0.17231E-07  2670   0.538E-03
DAV:   6    -0.754720525516E+03   -0.14566E-07   -0.14394E-07  2670   0.494E-03
   1 F= -.75472053E+03 E0= -.75472053E+03  d E =-.668922E-37  mag=    24.0000

 total charge
# of ion       s       p       d       f       tot
    1        2.115   6.256   5.694   0.003  14.068
   34        2.115   6.257   5.692   0.003  14.068
   35        2.114   6.256   5.695   0.003  14.070
   36        2.115   6.256   5.694   0.003  14.068

 magnetization (x)
# of ion       s       p       d       f       tot
    1        0.017   0.012   3.408   0.000   3.438
   34        0.017   0.013   3.412   0.000   3.442
   35        0.017   0.012   3.405   0.000   3.434
   36        0.017   0.012   3.409   0.000   3.438
```

With the density held, and LDAUU = 0.1 and LDAUJ = 0.1:

```
DAV:   5    -0.755293246462E+03   -0.21679E-06   -0.21691E-06  3120   0.148E-02
DAV:   6    -0.755293246580E+03   -0.11768E-06   -0.11730E-06  2769   0.112E-02
   1 F= -.75529325E+03 E0= -.75529325E+03  d E =-.212888E-27  mag=    24.0000

 total charge
# of ion       s       p       d       f       tot
    1        2.115   6.256   5.714   0.003  14.089
   34        2.115   6.257   5.692   0.003  14.068
   35        2.114   6.256   5.695   0.003  14.070
   36        2.115   6.256   5.694   0.003  14.067

 magnetization (x)
# of ion       s       p       d       f       tot
    1        0.017   0.012   3.395   0.000   3.425
   34        0.017   0.013   3.412   0.000   3.442
   35        0.017   0.012   3.405   0.000   3.434
   36        0.017   0.012   3.409   0.000   3.438
```

With the density held, and LDAUU = -0.1 and LDAUJ = -0.1:

```
DAV:   5    -0.754149881797E+03   -0.22292E-06   -0.22258E-06  3039   0.150E-02
DAV:   6    -0.754149881914E+03   -0.11719E-06   -0.11757E-06  2859   0.111E-02
   1 F= -.75414988E+03 E0= -.75414988E+03  d E =-.134860E-46  mag=    24.0000

 total charge
# of ion       s       p       d       f       tot
    1        2.115   6.256   5.673   0.003  14.047
   34        2.115   6.257   5.692   0.003  14.068
   35        2.114   6.256   5.695   0.003  14.070
   36        2.115   6.256   5.694   0.003  14.068

 magnetization (x)
# of ion       s       p       d       f       tot
    1        0.017   0.012   3.421   0.000   3.450
   34        0.017   0.013   3.412   0.000   3.442
   35        0.017   0.012   3.405   0.000   3.434
   36        0.017   0.012   3.408   0.000   3.438
```

Self-consistent, with LDAUU = 0.1 and LDAUJ = 0.1:

```
DAV:  82    -0.755294010325E+03    0.77117E-05   -0.17745E-05  5892   0.359E-02    0.290E-02
DAV:  83    -0.755294010488E+03   -0.16370E-06   -0.46606E-06  4767   0.136E-02
   1 F= -.75529401E+03 E0= -.75529401E+03  d E =-.657975E-37  mag=    24.0000

spin component  1
  0.9109 -0.0038  0.0001 -0.0099 -0.0046
 -0.0038  0.9186  0.0001 -0.0025 -0.0135
  0.0001  0.0001  0.9114 -0.0010 -0.0008
 -0.0099 -0.0025 -0.0010  0.9211 -0.0042
 -0.0046 -0.0135 -0.0008 -0.0042  0.9062
spin component  2
  0.1971  0.1516  0.0234  0.0568  0.2589
  0.1516  0.2866  0.0236  0.1181  0.2093
  0.0234  0.0236  0.0247 -0.0008  0.0226
  0.0568  0.1181 -0.0008  0.1874  0.1588
  0.2589  0.2093  0.0226  0.1588  0.4600
```

The traces are 4.5682 + 1.1558 = 5.7240.

Self-consistent, with LDAUU = -0.1 and LDAUJ = -0.1:

```
DAV:  36    -0.754149646715E+03    0.22420E-04   -0.76431E-06  4308   0.390E-02    0.360E-02
DAV:  37    -0.754149647094E+03   -0.37855E-06   -0.27385E-06  4119   0.112E-02
   1 F= -.75414965E+03 E0= -.75414965E+03  d E =-.450447E-43  mag=    24.0000

spin component  1
  0.9104 -0.0038  0.0001 -0.0100 -0.0046
 -0.0038  0.9184  0.0000 -0.0025 -0.0136
  0.0001  0.0000  0.9110 -0.0011 -0.0009
 -0.0100 -0.0025 -0.0011  0.9208 -0.0043
 -0.0046 -0.0136 -0.0009 -0.0043  0.9058
spin component  2
  0.1986  0.1521  0.0254  0.0592  0.2590
  0.1521  0.2805  0.0254  0.1181  0.2079
  0.0254  0.0254  0.0246  0.0013  0.0260
  0.0592  0.1181  0.0013  0.1854  0.1594
  0.2590  0.2079  0.0260  0.1594  0.4540
```

The traces are 4.5664 + 1.1431 = 5.7095.

With the density held, and LDAUU = 0.05 and LDAUJ = 0.05:

```
DAV:   5    -0.755006626323E+03   -0.10896E-06   -0.10968E-06  2670   0.107E-02
DAV:   6    -0.755006626409E+03   -0.86555E-07   -0.85963E-07  2670   0.112E-02
   1 F= -.75500663E+03 E0= -.75500663E+03  d E =-.428407E-32  mag=    24.0000

 total charge
# of ion       s       p       d       f       tot
    1        2.115   6.256   5.704   0.003  14.078
   34        2.115   6.257   5.692   0.003  14.068
   35        2.114   6.256   5.695   0.003  14.070
   36        2.115   6.256   5.694   0.003  14.068

 magnetization (x)
# of ion       s       p       d       f       tot
    1        0.017   0.012   3.402   0.000   3.431
   34        0.017   0.013   3.412   0.000   3.442
   35        0.017   0.012   3.405   0.000   3.434
   36        0.017   0.012   3.409   0.000   3.438
```

With the density held, and LDAUU = -0.05 and LDAUJ = -0.05:

```
DAV:   5    -0.754434942951E+03   -0.11102E-06   -0.11106E-06  2697   0.110E-02
DAV:   6    -0.754434943038E+03   -0.86911E-07   -0.87034E-07  2670   0.111E-02
   1 F= -.75443494E+03 E0= -.75443494E+03  d E =-.938391E-42  mag=    24.0000

 total charge
# of ion       s       p       d       f       tot
    1        2.115   6.256   5.683   0.003  14.058
   34        2.115   6.257   5.692   0.003  14.068
   35        2.114   6.256   5.695   0.003  14.070
   36        2.115   6.256   5.694   0.003  14.068

 magnetization (x)
# of ion       s       p       d       f       tot
    1        0.017   0.012   3.415   0.000   3.444
   34        0.017   0.013   3.412   0.000   3.442
   35        0.017   0.012   3.405   0.000   3.434
   36        0.017   0.012   3.409   0.000   3.438
```

Self-consistent, with LDAUU = 0.05 and LDAUJ = 0.05:

```
DAV:  56    -0.755007137714E+03   -0.90083E-05   -0.21578E-06  3903   0.211E-02    0.457E-02
DAV:  57    -0.755007137086E+03    0.62778E-06   -0.33220E-06  4443   0.223E-02
   1 F= -.75500714E+03 E0= -.75500714E+03  d E =-.227619E-38  mag=    24.0000

spin component  1
  0.9107 -0.0038  0.0001 -0.0100 -0.0046
 -0.0038  0.9186  0.0000 -0.0025 -0.0135
  0.0001  0.0000  0.9113 -0.0011 -0.0009
 -0.0100 -0.0025 -0.0011  0.9210 -0.0042
 -0.0046 -0.0135 -0.0009 -0.0042  0.9061
spin component  2
  0.1994  0.1522  0.0254  0.0584  0.2598
  0.1522  0.2839  0.0255  0.1186  0.2078
  0.0254  0.0255  0.0250  0.0008  0.0257
  0.0584  0.1186  0.0008  0.1880  0.1594
  0.2598  0.2078  0.0257  0.1594  0.4564
```

The traces are 4.5677 + 1.1527 = 5.7204.

Self-consistent, with LDAUU = -0.05 and LDAUJ = -0.05:

```
DAV: 115    -0.754435780602E+03   -0.57646E-05   -0.97107E-06  4620   0.230E-02    0.251E-02
DAV: 116    -0.754435780995E+03   -0.39327E-06   -0.28488E-06  3456   0.123E-02
   1 F= -.75443578E+03 E0= -.75443578E+03  d E =-.558312E-42  mag=    24.0000

spin component  1
  0.9106 -0.0038  0.0001 -0.0100 -0.0046
 -0.0038  0.9184  0.0001 -0.0025 -0.0136
  0.0001  0.0001  0.9111 -0.0011 -0.0008
 -0.0100 -0.0025 -0.0011  0.9209 -0.0042
 -0.0046 -0.0136 -0.0008 -0.0042  0.9059
spin component  2
  0.1979  0.1519  0.0246  0.0584  0.2588
  0.1519  0.2822  0.0247  0.1180  0.2085
  0.0246  0.0247  0.0246  0.0006  0.0248
  0.0584  0.1180  0.0006  0.1857  0.1592
  0.2588  0.2085  0.0248  0.1592  0.4560
```

The traces are 4.5669 + 1.1464 = 5.7133.

With the density held, and LDAUU = 0.1 and LDAUJ = -0.1:

```
DAV:   5    -0.755063335587E+03   -0.22402E-06   -0.22371E-06  3039   0.148E-02
DAV:   6    -0.755063335706E+03   -0.11887E-06   -0.11867E-06  2859   0.112E-02
   1 F= -.75506334E+03 E0= -.75506334E+03  d E =-.134860E-46  mag=    24.0000

 total charge
# of ion       s       p       d       f       tot
    1        2.115   6.256   5.681   0.003  14.055
   34        2.115   6.257   5.692   0.003  14.068
   35        2.114   6.256   5.695   0.003  14.070
   36        2.115   6.256   5.694   0.003  14.068

 magnetization (x)
# of ion       s       p       d       f       tot
    1        0.017   0.012   3.429   0.000   3.458
   34        0.017   0.013   3.412   0.000   3.442
   35        0.017   0.012   3.405   0.000   3.434
   36        0.017   0.012   3.408   0.000   3.438
```

With the density held, and LDAUU = -0.1 and LDAUJ = 0.1:

```
DAV:   5    -0.754379792672E+03   -0.21613E-06   -0.21578E-06  3120   0.150E-02
DAV:   6    -0.754379792788E+03   -0.11583E-06   -0.11620E-06  2769   0.110E-02
   1 F= -.75437979E+03 E0= -.75437979E+03  d E =-.212888E-27  mag=    24.0000

 total charge
# of ion       s       p       d       f       tot
    1        2.115   6.256   5.707   0.003  14.081
   34        2.115   6.257   5.692   0.003  14.068
   35        2.114   6.256   5.695   0.003  14.070
   36        2.115   6.256   5.694   0.003  14.068

 magnetization (x)
# of ion       s       p       d       f       tot
    1        0.017   0.012   3.388   0.000   3.417
   34        0.017   0.013   3.412   0.000   3.442
   35        0.017   0.012   3.405   0.000   3.434
   36        0.017   0.012   3.409   0.000   3.438
```

Self-consistent, with LDAUU = 0.1 and LDAUJ = -0.1:

```
DAV:  10    -0.755063371653E+03    0.14216E-05   -0.24957E-05  6558   0.310E-02    0.619E-02
DAV:  11    -0.755063372232E+03   -0.57925E-06   -0.28174E-06  3654   0.397E-02
   1 F= -.75506337E+03 E0= -.75506337E+03  d E =-.252310E-44  mag=    24.0000

spin component  1
  0.9120 -0.0036  0.0002 -0.0099 -0.0042
 -0.0036  0.9199  0.0002 -0.0023 -0.0133
  0.0002  0.0002  0.9122 -0.0011 -0.0008
 -0.0099 -0.0023 -0.0011  0.9223 -0.0041
 -0.0042 -0.0133 -0.0008 -0.0041  0.9076
spin component  2
  0.1989  0.1521  0.0260  0.0598  0.2589
  0.1521  0.2785  0.0258  0.1180  0.2071
  0.0260  0.0258  0.0244  0.0019  0.0269
  0.0598  0.1180  0.0019  0.1846  0.1594
  0.2589  0.2071  0.0269  0.1594  0.4517
```

The traces are 4.5740 + 1.1381 = 5.7121.

Self-consistent, with LDAUU = -0.1 and LDAUJ = 0.1:

```
DAV:  20    -0.754380431110E+03    0.11568E-04   -0.34346E-06  3876   0.257E-02    0.424E-02
DAV:  21    -0.754380431014E+03    0.96174E-07   -0.15838E-06  4020   0.174E-02
   1 F= -.75438043E+03 E0= -.75438043E+03  d E =-.113734E-32  mag=    24.0000

spin component  1
  0.9092 -0.0039  0.0001 -0.0102 -0.0048
 -0.0039  0.9172  0.0000 -0.0026 -0.0139
  0.0001  0.0000  0.9099 -0.0011 -0.0009
 -0.0102 -0.0026 -0.0011  0.9197 -0.0044
 -0.0048 -0.0139 -0.0009 -0.0044  0.9045
spin component  2
  0.1998  0.1522  0.0252  0.0576  0.2606
  0.1522  0.2871  0.0253  0.1190  0.2079
  0.0252  0.0253  0.0253  0.0001  0.0250
  0.0576  0.1190  0.0001  0.1902  0.1594
  0.2606  0.2079  0.0250  0.1594  0.4592
```

The traces are 4.5605 + 1.1616 = 5.7221.

For shifts of ±0.1 eV, χ₀ = (5.714 − 5.673) / 0.2 = 0.20500 and χ = (5.7240 − 5.7095) / 0.2 = 0.07250 electrons per eV. So U = 1/χ − 1/χ₀ = 13.79 − 4.88 = 8.92 eV, which the rounding of the printed numbers leaves uncertain by 0.13.

The energy falls by Nα + χα²/2, so the last cycles' energies give the same quantities by another road: χ₀ = (2 × (-754.7205255) − (-755.2932466) − (-754.1498819)) / 0.1² = 0.20775, and χ = (2 × (-754.7205249) − (-755.2940105) − (-754.1496471)) / 0.1² = 0.26078. From these U = -0.98 eV.

For shifts of ±0.05 eV, χ₀ = (5.704 − 5.683) / 0.1 = 0.21000 and χ = (5.7204 − 5.7133) / 0.1 = 0.07100 electrons per eV. So U = 1/χ − 1/χ₀ = 14.08 − 4.76 = 9.32 eV, which the rounding of the printed numbers leaves uncertain by 0.27.

The energy falls by Nα + χα²/2, so the last cycles' energies give the same quantities by another road: χ₀ = (2 × (-754.7205255) − (-755.0066264) − (-754.4349430)) / 0.05² = 0.20737, and χ = (2 × (-754.7205249) − (-755.0071371) − (-754.4357810)) / 0.05² = 0.74730. From these U = -3.48 eV.

For Hund's J the two spins are counted apart. With the density held they are half the sum and half the difference of the charge and the moment.

| Run | Lowering of ↑ (eV) | Of ↓ (eV) | ↑ electrons | ↓ electrons |
| --- | --- | --- | --- | --- |
| bare | 0.1 | 0.1 | 4.5545 | 1.1595 |
| bare | -0.1 | -0.1 | 4.5470 | 1.1260 |
| bare | 0.1 | -0.1 | 4.5550 | 1.1260 |
| bare | -0.1 | 0.1 | 4.5475 | 1.1595 |
| screened | 0.1 | 0.1 | 4.5682 | 1.1558 |
| screened | -0.1 | -0.1 | 4.5664 | 1.1431 |
| screened | 0.1 | -0.1 | 4.5740 | 1.1381 |
| screened | -0.1 | 0.1 | 4.5605 | 1.1616 |

Half the sum of the two kinds of shift's slopes is the answer to ↑ alone, and half their difference that to ↓ alone. With a row for each spin that answers and a column for each that is shifted, χ₀ = [[0.0375, 0.0000], [0.0000, 0.1675]] and χ = [[0.0382, -0.0292], [-0.0270, 0.0905]]. Then f = χ⁻¹ − χ₀⁻¹ = [[7.20, 10.95], [10.11, 8.35]] eV, and J = (f↑↓ + f↓↑ − f↑↑ − f↓↓) / 4 = 1.38 eV. With no numerical error f↑↓ and f↓↑ would be equal. That formula weighs the two spins equally. Under opposite shifts they really change by a = 0.0675 and b = -0.1175 per eV, and with those weights J = −((f↑↑ − f↓↑)a + (f↑↓ − f↓↓)b) / (2(a − b)) = 1.36 eV. The latter is the one quoted, and moving the printed numbers at random by their rounding moves it by 0.147 eV.

#### Ni (atom 8), in a cell of 36 atoms

The cell is the primitive one, which puts the shifted atom's nearest image 8.02 Å away, and the k-mesh is 3×3×1. The shifted atom is made a species of its own, so these outputs number the ions anew, with it as ion 1. Of the other Ni, ion 34 lies 4.06 Å from it, ion 35 lies 7.04 Å from it, ion 36 lies 7.06 Å from it.

The main lines of the ground state's input and its cycles, both from its last start if it needed several, the shell's occupation matrix for each spin, and the charges and moments:

```
ENCUT = 500
LASPH = True
LMAXMIX = 6
EDIFF = 7.2e-07
ISMEAR = 0
SIGMA = 0.03
ISPIN = 2
METAGGA = R2SCAN
LDAU = True
LDAUTYPE = 3
LDAUL = 2 -1 -1 -1 2
LDAUU = 0 0 0 0 0
LDAUJ = 0 0 0 0 0
ISTART = 0
ICHARG = 2
```

```
       N       E                     dE             d eps       ncg     rms          rms(c)
DAV:   1     0.676416408141E+04    0.67642E+04   -0.12241E+05  5058   0.209E+03
DAV:   2     0.104051799217E+04   -0.57236E+04   -0.54794E+04  5661   0.885E+02
DAV:   3    -0.450649933043E+03   -0.14912E+04   -0.13883E+04  8307   0.645E+02
DAV:   4    -0.766447648846E+03   -0.31580E+03   -0.28847E+03  8790   0.421E+02
DAV:   5    -0.836210917342E+03   -0.69763E+02   -0.65966E+02  8781   0.274E+02
DAV:   6    -0.853381284192E+03   -0.17170E+02   -0.16635E+02  8880   0.125E+02    0.631E+01
DAV:   7    -0.753415942826E+03    0.99965E+02   -0.34966E+02  8043   0.261E+02    0.433E+01
DAV:   8    -0.751569482385E+03    0.18465E+01   -0.76169E+01  8088   0.199E+02    0.291E+01
DAV:   9    -0.752598005281E+03   -0.10285E+01   -0.19717E+01  8736   0.634E+01    0.175E+01
DAV:  10    -0.754601884064E+03   -0.20039E+01   -0.11432E+01  7863   0.496E+01    0.253E+01
DAV:  11    -0.754769160603E+03   -0.16728E+00   -0.12545E+01  8268   0.335E+01    0.244E+01
DAV:  12    -0.753287450460E+03    0.14817E+01   -0.31097E+00  7998   0.265E+01    0.104E+01
DAV:  13    -0.754123970562E+03   -0.83652E+00   -0.37573E+00  8106   0.257E+01    0.156E+01
DAV:  14    -0.753893522756E+03    0.23045E+00   -0.44677E+00  8268   0.211E+01    0.747E+00
DAV:  15    -0.754255463932E+03   -0.36194E+00   -0.60185E-01  8415   0.101E+01    0.593E+00
DAV:  16    -0.754242522199E+03    0.12942E-01   -0.12002E-01  8763   0.336E+00    0.571E+00
DAV:  17    -0.754552083355E+03   -0.30956E+00   -0.15481E-01  8109   0.777E+00    0.416E+00
DAV:  18    -0.754670668322E+03   -0.11858E+00   -0.35690E-01  8736   0.107E+01    0.206E+00
DAV:  19    -0.754697469874E+03   -0.26802E-01   -0.14207E-01  8730   0.469E+00    0.124E+00
DAV:  20    -0.754708651645E+03   -0.11182E-01   -0.34385E-02  8538   0.402E+00    0.813E-01
DAV:  21    -0.754712203737E+03   -0.35521E-02   -0.15078E-02  8646   0.213E+00    0.660E-01
DAV:  22    -0.754712821308E+03   -0.61757E-03   -0.92064E-03  8592   0.159E+00    0.446E-01
DAV:  23    -0.754713039381E+03   -0.21807E-03   -0.77263E-03  8673   0.141E+00    0.310E-01
DAV:  24    -0.754713241960E+03   -0.20258E-03   -0.33792E-03  8664   0.846E-01    0.271E-01
DAV:  25    -0.754713374928E+03   -0.13297E-03   -0.93449E-04  8808   0.319E-01    0.249E-01
DAV:  26    -0.754714156702E+03   -0.78177E-03   -0.35728E-03  8439   0.744E-01    0.192E-01
DAV:  27    -0.754714834206E+03   -0.67750E-03   -0.49707E-03  8628   0.823E-01    0.199E-01
DAV:  28    -0.754715290673E+03   -0.45647E-03   -0.17775E-03  8601   0.427E-01    0.164E-01
DAV:  29    -0.754715955984E+03   -0.66531E-03   -0.25470E-03  8322   0.597E-01    0.152E-01
DAV:  30    -0.754716683981E+03   -0.72800E-03   -0.42491E-03  8385   0.701E-01    0.141E-01
DAV:  31    -0.754717422466E+03   -0.73848E-03   -0.58220E-03  8268   0.767E-01    0.131E-01
DAV:  32    -0.754718141109E+03   -0.71864E-03   -0.28903E-03  8673   0.470E-01    0.125E-01
DAV:  33    -0.754718168626E+03   -0.27517E-04   -0.56510E-04  8097   0.250E-01    0.112E-01
DAV:  34    -0.754718513113E+03   -0.34449E-03   -0.83829E-04  8511   0.347E-01    0.937E-02
DAV:  35    -0.754718915196E+03   -0.40208E-03   -0.32357E-03  8223   0.587E-01    0.119E-01
DAV:  36    -0.754719255828E+03   -0.34063E-03   -0.10664E-03  8457   0.234E-01    0.111E-01
DAV:  37    -0.754719394242E+03   -0.13841E-03   -0.36936E-04  8223   0.185E-01    0.101E-01
DAV:  38    -0.754719472068E+03   -0.77826E-04   -0.18330E-04  8232   0.117E-01    0.743E-02
DAV:  39    -0.754719611040E+03   -0.13897E-03   -0.39537E-04  7827   0.197E-01    0.706E-02
DAV:  40    -0.754719774559E+03   -0.16352E-03   -0.80671E-04  8034   0.283E-01    0.714E-02
DAV:  41    -0.754719907154E+03   -0.13260E-03   -0.45496E-04  8232   0.202E-01    0.671E-02
DAV:  42    -0.754720039563E+03   -0.13241E-03   -0.22175E-03  7917   0.575E-01    0.896E-02
DAV:  43    -0.754720293269E+03   -0.25371E-03   -0.10934E-03  8412   0.272E-01    0.105E-01
DAV:  44    -0.754720415226E+03   -0.12196E-03   -0.86437E-04  8385   0.339E-01    0.648E-02
DAV:  45    -0.754720553804E+03   -0.13858E-03   -0.65599E-04  8403   0.198E-01    0.600E-02
DAV:  46    -0.754720579710E+03   -0.25905E-04   -0.94795E-05  7980   0.644E-02    0.591E-02
DAV:  47    -0.754720568520E+03    0.11190E-04   -0.66729E-05  7341   0.787E-02    0.518E-02
DAV:  48    -0.754719884213E+03    0.68431E-03   -0.31308E-03  7881   0.666E-01    0.889E-02
DAV:  49    -0.754720127986E+03   -0.24377E-03   -0.73218E-04  8331   0.168E-01    0.697E-02
DAV:  50    -0.754720266417E+03   -0.13843E-03   -0.19513E-04  8070   0.173E-01    0.665E-02
DAV:  51    -0.754720354962E+03   -0.88545E-04   -0.23481E-04  8079   0.174E-01    0.677E-02
DAV:  52    -0.754720398789E+03   -0.43827E-04   -0.89428E-05  7233   0.884E-02    0.645E-02
DAV:  53    -0.754720414062E+03   -0.15273E-04   -0.29870E-05  6396   0.450E-02    0.630E-02
DAV:  54    -0.754720441314E+03   -0.27252E-04   -0.25126E-05  5514   0.515E-02    0.637E-02
DAV:  55    -0.754720509944E+03   -0.68631E-04   -0.14603E-04  7206   0.139E-01    0.677E-02
DAV:  56    -0.754720507328E+03    0.26167E-05   -0.44879E-05  7485   0.282E-02    0.634E-02
DAV:  57    -0.754720537284E+03   -0.29956E-04   -0.32994E-05  5379   0.755E-02    0.625E-02
DAV:  58    -0.754720537296E+03   -0.12289E-07   -0.12806E-05  6090   0.165E-02    0.618E-02
DAV:  59    -0.754720535832E+03    0.14644E-05   -0.17349E-06  4101   0.114E-02    0.618E-02
DAV:  60    -0.754720542711E+03   -0.68791E-05   -0.11450E-06  3300   0.151E-02    0.627E-02
DAV:  61    -0.754720573452E+03   -0.30742E-04   -0.26515E-05  5244   0.564E-02    0.682E-02
DAV:  62    -0.754720610521E+03   -0.37069E-04   -0.67957E-05  7224   0.787E-02    0.746E-02
DAV:  63    -0.754720505354E+03    0.10517E-03   -0.14889E-04  7179   0.142E-01    0.618E-02
DAV:  64    -0.754720482304E+03    0.23050E-04   -0.77919E-05  6810   0.770E-02    0.556E-02
DAV:  65    -0.754720540686E+03   -0.58383E-04   -0.38657E-05  6207   0.698E-02    0.608E-02
DAV:  66    -0.754720473105E+03    0.67582E-04   -0.67303E-05  6162   0.995E-02    0.511E-02
DAV:  67    -0.754720394732E+03    0.78373E-04   -0.17150E-04  7683   0.132E-01    0.401E-02
DAV:  68    -0.754720431745E+03   -0.37013E-04   -0.36331E-05  6936   0.213E-02    0.416E-02
DAV:  69    -0.754720456632E+03   -0.24887E-04   -0.95892E-06  4371   0.402E-02    0.429E-02
DAV:  70    -0.754720460858E+03   -0.42260E-05   -0.34169E-06  3858   0.154E-02    0.429E-02
DAV:  71    -0.754720491935E+03   -0.31076E-04   -0.24241E-05  5028   0.562E-02    0.436E-02
DAV:  72    -0.754720578253E+03   -0.86318E-04   -0.40904E-04  7665   0.228E-01    0.559E-02
DAV:  73    -0.754720602622E+03   -0.24369E-04   -0.10244E-04  7746   0.442E-02    0.464E-02
DAV:  74    -0.754720633425E+03   -0.30804E-04   -0.42335E-05  6063   0.723E-02    0.492E-02
DAV:  75    -0.754720650945E+03   -0.17519E-04   -0.32783E-05  6189   0.446E-02    0.497E-02
DAV:  76    -0.754720657020E+03   -0.60752E-05   -0.13783E-05  5514   0.294E-02    0.478E-02
DAV:  77    -0.754720637019E+03    0.20001E-04   -0.11677E-05  5352   0.440E-02    0.420E-02
DAV:  78    -0.754720641257E+03   -0.42383E-05   -0.25475E-06  4326   0.114E-02    0.420E-02
DAV:  79    -0.754720643105E+03   -0.18475E-05   -0.11928E-06  3174   0.161E-02    0.407E-02
DAV:  80    -0.754720608564E+03    0.34540E-04   -0.22067E-05  5082   0.538E-02    0.367E-02
DAV:  81    -0.754720608728E+03   -0.16378E-06   -0.20311E-05  5955   0.363E-02    0.353E-02
DAV:  82    -0.754720655947E+03   -0.47219E-04   -0.56920E-05  6693   0.981E-02    0.374E-02
DAV:  83    -0.754720665814E+03   -0.98668E-05   -0.20818E-05  6090   0.370E-02    0.392E-02
DAV:  84    -0.754720682762E+03   -0.16948E-04   -0.13657E-05  4947   0.408E-02    0.404E-02
DAV:  85    -0.754720708110E+03   -0.25348E-04   -0.29971E-05  6081   0.561E-02    0.414E-02
DAV:  86    -0.754720751515E+03   -0.43404E-04   -0.86175E-05  7224   0.105E-01    0.429E-02
DAV:  87    -0.754720793129E+03   -0.41614E-04   -0.20822E-04  7503   0.173E-01    0.475E-02
DAV:  88    -0.754720818988E+03   -0.25860E-04   -0.82128E-05  8043   0.495E-02    0.476E-02
DAV:  89    -0.754720840370E+03   -0.21382E-04   -0.20080E-05  4875   0.548E-02    0.471E-02
DAV:  90    -0.754720842257E+03   -0.18868E-05   -0.14495E-05  6189   0.271E-02    0.493E-02
DAV:  91    -0.754720841856E+03    0.40101E-06   -0.39634E-06  4560   0.135E-02
   1 F= -.75472084E+03 E0= -.75472084E+03  d E =-.241998E-39  mag=    24.0000
```

```
spin component  1
  0.9228  0.0002 -0.0000 -0.0124 -0.0000
  0.0002  0.9326 -0.0002 -0.0001 -0.0124
 -0.0000 -0.0002  0.9160  0.0005  0.0000
 -0.0124 -0.0001  0.0005  0.9327 -0.0001
 -0.0000 -0.0124  0.0000 -0.0001  0.9227
spin component  2
  0.6841 -0.0049  0.0074  0.3094 -0.0003
 -0.0049  0.4624  0.0042  0.0046  0.3099
  0.0074  0.0042  0.9026 -0.0079 -0.0039
  0.3094  0.0046 -0.0079  0.4591  0.0033
 -0.0003  0.3099 -0.0039  0.0033  0.6825
```

```
 total charge
# of ion       s       p       d       f       tot
    1        2.158   6.187   7.790   0.002  16.137
   34        2.158   6.186   7.791   0.002  16.137
   35        2.157   6.186   7.791   0.002  16.136
   36        2.157   6.185   7.792   0.002  16.137

 magnetization (x)
# of ion       s       p       d       f       tot
    1        0.001  -0.003   1.434  -0.000   1.432
   34        0.001  -0.003   1.434  -0.000   1.432
   35        0.001  -0.002   1.434  -0.000   1.433
   36        0.001  -0.003   1.432  -0.000   1.430
```

The two traces add to 4.6268 + 3.1907 = 7.8175 d electrons. The table of charges is a slightly different projection, and has 7.790. A run with the density held has this input, and a self-consistent one ICHARG = 1 in place of 11:

```
ENCUT = 500
LASPH = True
LMAXMIX = 6
EDIFF = 7.2e-07
ISMEAR = 0
SIGMA = 0.03
ISPIN = 2
METAGGA = R2SCAN
LDAU = True
LDAUTYPE = 3
LDAUL = 2 -1 -1 -1 2
LDAUU = 0.1 0.0 0.0 0.0 0.0
LDAUJ = 0.1 0.0 0.0 0.0 0.0
ISTART = 1
ICHARG = 11
```

With the density held, and LDAUU = 0 and LDAUJ = 0, which should give back the ground state:

```
DAV:   5    -0.754720849923E+03   -0.25757E-07   -0.25605E-07  2634   0.705E-03
DAV:   6    -0.754720849945E+03   -0.21886E-07   -0.21687E-07  2616   0.533E-03
   1 F= -.75472085E+03 E0= -.75472085E+03  d E =-.139831E-39  mag=    24.0000

 total charge
# of ion       s       p       d       f       tot
    1        2.158   6.187   7.790   0.002  16.137
   34        2.158   6.186   7.791   0.002  16.137
   35        2.157   6.186   7.791   0.002  16.136
   36        2.157   6.185   7.792   0.002  16.137

 magnetization (x)
# of ion       s       p       d       f       tot
    1        0.001  -0.003   1.434  -0.000   1.432
   34        0.001  -0.003   1.434  -0.000   1.432
   35        0.001  -0.002   1.434  -0.000   1.433
   36        0.001  -0.003   1.432  -0.000   1.430
```

With the density held, and LDAUU = 0.1 and LDAUJ = 0.1:

```
DAV:   5    -0.755504032720E+03   -0.18146E-06   -0.18197E-06  2643   0.167E-02
DAV:   6    -0.755504032852E+03   -0.13174E-06   -0.13133E-06  2634   0.125E-02
   1 F= -.75550403E+03 E0= -.75550403E+03  d E =-.139412E-39  mag=    24.0000

 total charge
# of ion       s       p       d       f       tot
    1        2.158   6.187   7.819   0.002  16.166
   34        2.158   6.186   7.790   0.002  16.136
   35        2.157   6.186   7.791   0.002  16.136
   36        2.157   6.185   7.792   0.002  16.137

 magnetization (x)
# of ion       s       p       d       f       tot
    1        0.001  -0.003   1.412  -0.000   1.410
   34        0.001  -0.003   1.435  -0.000   1.433
   35        0.001  -0.002   1.434  -0.000   1.433
   36        0.001  -0.003   1.432  -0.000   1.430
```

With the density held, and LDAUU = -0.1 and LDAUJ = -0.1:

```
DAV:   5    -0.753940512549E+03   -0.17400E-06   -0.17412E-06  2643   0.166E-02
DAV:   6    -0.753940512672E+03   -0.12311E-06   -0.12327E-06  2616   0.119E-02
   1 F= -.75394051E+03 E0= -.75394051E+03  d E =-.144008E-39  mag=    24.0000

 total charge
# of ion       s       p       d       f       tot
    1        2.158   6.187   7.763   0.002  16.109
   34        2.158   6.186   7.791   0.002  16.138
   35        2.157   6.186   7.791   0.002  16.136
   36        2.157   6.185   7.792   0.002  16.137

 magnetization (x)
# of ion       s       p       d       f       tot
    1        0.001  -0.003   1.455  -0.000   1.453
   34        0.001  -0.003   1.434  -0.000   1.432
   35        0.001  -0.002   1.434  -0.000   1.433
   36        0.001  -0.003   1.432  -0.000   1.430
```

Self-consistent, with LDAUU = 0.1 and LDAUJ = 0.1:

```
DAV:  43    -0.755503301483E+03   -0.53928E-05   -0.15021E-05  5775   0.277E-02    0.386E-02
DAV:  44    -0.755503301295E+03    0.18872E-06   -0.48155E-06  4371   0.105E-02
   1 F= -.75550330E+03 E0= -.75550330E+03  d E =-.775366E-40  mag=    24.0000

spin component  1
  0.9228  0.0002 -0.0000 -0.0124 -0.0000
  0.0002  0.9326 -0.0002 -0.0001 -0.0123
 -0.0000 -0.0002  0.9161  0.0005  0.0000
 -0.0124 -0.0001  0.0005  0.9326 -0.0001
 -0.0000 -0.0123  0.0000 -0.0001  0.9227
spin component  2
  0.6854 -0.0050  0.0075  0.3078 -0.0002
 -0.0050  0.4649  0.0042  0.0047  0.3082
  0.0075  0.0042  0.9028 -0.0079 -0.0039
  0.3078  0.0047 -0.0079  0.4616  0.0032
 -0.0002  0.3082 -0.0039  0.0032  0.6839
```

The traces are 4.6268 + 3.1986 = 7.8254.

Self-consistent, with LDAUU = -0.1 and LDAUJ = -0.1:

```
DAV:  50    -0.753939657181E+03   -0.80865E-05   -0.13506E-06  3102   0.143E-02    0.399E-02
DAV:  51    -0.753939656498E+03    0.68222E-06   -0.62139E-07  3264   0.830E-03
   1 F= -.75393966E+03 E0= -.75393966E+03  d E =-.695485E-42  mag=    24.0000

spin component  1
  0.9227  0.0002 -0.0000 -0.0124 -0.0000
  0.0002  0.9326 -0.0002 -0.0001 -0.0124
 -0.0000 -0.0002  0.9159  0.0005  0.0000
 -0.0124 -0.0001  0.0005  0.9327 -0.0001
 -0.0000 -0.0124  0.0000 -0.0001  0.9226
spin component  2
  0.6828 -0.0048  0.0074  0.3109 -0.0004
 -0.0048  0.4599  0.0042  0.0044  0.3116
  0.0074  0.0042  0.9025 -0.0078 -0.0039
  0.3109  0.0044 -0.0078  0.4567  0.0035
 -0.0004  0.3116 -0.0039  0.0035  0.6810
```

The traces are 4.6265 + 3.1829 = 7.8094.

With the density held, and LDAUU = 0.05 and LDAUJ = 0.05:

```
DAV:   5    -0.755112078635E+03   -0.13236E-06   -0.13217E-06  2643   0.129E-02
DAV:   6    -0.755112078738E+03   -0.10322E-06   -0.10326E-06  2625   0.120E-02
   1 F= -.75511208E+03 E0= -.75511208E+03  d E =-.138819E-39  mag=    24.0000

 total charge
# of ion       s       p       d       f       tot
    1        2.158   6.187   7.805   0.002  16.151
   34        2.158   6.186   7.790   0.002  16.136
   35        2.157   6.186   7.791   0.002  16.136
   36        2.157   6.185   7.792   0.002  16.137

 magnetization (x)
# of ion       s       p       d       f       tot
    1        0.001  -0.003   1.423  -0.000   1.422
   34        0.001  -0.003   1.435  -0.000   1.433
   35        0.001  -0.002   1.434  -0.000   1.433
   36        0.001  -0.003   1.432  -0.000   1.430
```

With the density held, and LDAUU = -0.05 and LDAUJ = -0.05:

```
DAV:   5    -0.754330331578E+03   -0.12557E-06   -0.12558E-06  2643   0.127E-02
DAV:   6    -0.754330331675E+03   -0.97236E-07   -0.97539E-07  2625   0.120E-02
   1 F= -.75433033E+03 E0= -.75433033E+03  d E =-.141474E-39  mag=    24.0000

 total charge
# of ion       s       p       d       f       tot
    1        2.158   6.187   7.777   0.002  16.123
   34        2.158   6.186   7.791   0.002  16.137
   35        2.157   6.186   7.791   0.002  16.136
   36        2.157   6.185   7.792   0.002  16.137

 magnetization (x)
# of ion       s       p       d       f       tot
    1        0.001  -0.003   1.445  -0.000   1.443
   34        0.001  -0.003   1.434  -0.000   1.432
   35        0.001  -0.002   1.434  -0.000   1.433
   36        0.001  -0.003   1.432  -0.000   1.430
```

Self-consistent, with LDAUU = 0.05 and LDAUJ = 0.05:

```
DAV:  49    -0.755113011452E+03    0.15513E-05   -0.10785E-06  3597   0.112E-02    0.229E-02
DAV:  50    -0.755113011281E+03    0.17109E-06   -0.43254E-07  2994   0.651E-03
   1 F= -.75511301E+03 E0= -.75511301E+03  d E =-.378722E-40  mag=    24.0000

spin component  1
  0.9228  0.0002 -0.0000 -0.0124 -0.0000
  0.0002  0.9326 -0.0002 -0.0001 -0.0123
 -0.0000 -0.0002  0.9160  0.0005  0.0000
 -0.0124 -0.0001  0.0005  0.9327 -0.0001
 -0.0000 -0.0123  0.0000 -0.0001  0.9227
spin component  2
  0.6847 -0.0049  0.0074  0.3086 -0.0002
 -0.0049  0.4637  0.0042  0.0046  0.3090
  0.0074  0.0042  0.9027 -0.0079 -0.0039
  0.3086  0.0046 -0.0079  0.4604  0.0032
 -0.0002  0.3090 -0.0039  0.0032  0.6832
```

The traces are 4.6268 + 3.1947 = 7.8215.

Self-consistent, with LDAUU = -0.05 and LDAUJ = -0.05:

```
DAV:  75    -0.754330366028E+03    0.11883E-04   -0.32170E-06  3699   0.330E-02    0.277E-02
DAV:  76    -0.754330366698E+03   -0.67017E-06   -0.27720E-06  3513   0.227E-02
   1 F= -.75433037E+03 E0= -.75433037E+03  d E =-.468387E-41  mag=    24.0000

spin component  1
  0.9228  0.0002 -0.0000 -0.0124 -0.0000
  0.0002  0.9327 -0.0002 -0.0001 -0.0124
 -0.0000 -0.0002  0.9160  0.0005  0.0000
 -0.0124 -0.0001  0.0005  0.9327 -0.0001
 -0.0000 -0.0124  0.0000 -0.0001  0.9227
spin component  2
  0.6835 -0.0049  0.0074  0.3101 -0.0003
 -0.0049  0.4612  0.0042  0.0045  0.3107
  0.0074  0.0042  0.9026 -0.0078 -0.0039
  0.3101  0.0045 -0.0078  0.4580  0.0034
 -0.0003  0.3107 -0.0039  0.0034  0.6818
```

The traces are 4.6269 + 3.1871 = 7.8140.

With the density held, and LDAUU = 0.1 and LDAUJ = -0.1:

```
DAV:   5    -0.754865860841E+03   -0.18290E-06   -0.18291E-06  2643   0.167E-02
DAV:   6    -0.754865860972E+03   -0.13156E-06   -0.13161E-06  2616   0.125E-02
   1 F= -.75486586E+03 E0= -.75486586E+03  d E =-.144008E-39  mag=    24.0000

 total charge
# of ion       s       p       d       f       tot
    1        2.158   6.187   7.770   0.002  16.116
   34        2.158   6.186   7.791   0.002  16.138
   35        2.157   6.186   7.791   0.002  16.136
   36        2.157   6.185   7.792   0.002  16.137

 magnetization (x)
# of ion       s       p       d       f       tot
    1        0.001  -0.003   1.462  -0.000   1.460
   34        0.001  -0.003   1.434  -0.000   1.432
   35        0.001  -0.002   1.434  -0.000   1.433
   36        0.001  -0.003   1.432  -0.000   1.430
```

With the density held, and LDAUU = -0.1 and LDAUJ = 0.1:

```
DAV:   5    -0.754578684429E+03   -0.17318E-06   -0.17319E-06  2643   0.165E-02
DAV:   6    -0.754578684552E+03   -0.12309E-06   -0.12299E-06  2634   0.119E-02
   1 F= -.75457868E+03 E0= -.75457868E+03  d E =-.139412E-39  mag=    24.0000

 total charge
# of ion       s       p       d       f       tot
    1        2.158   6.187   7.812   0.002  16.159
   34        2.158   6.186   7.790   0.002  16.136
   35        2.157   6.186   7.791   0.002  16.136
   36        2.157   6.185   7.792   0.002  16.137

 magnetization (x)
# of ion       s       p       d       f       tot
    1        0.001  -0.003   1.405  -0.000   1.404
   34        0.001  -0.003   1.435  -0.000   1.433
   35        0.001  -0.002   1.434  -0.000   1.433
   36        0.001  -0.003   1.432  -0.000   1.430
```

Self-consistent, with LDAUU = 0.1 and LDAUJ = -0.1:

```
DAV:  64    -0.754866398880E+03   -0.61595E-05   -0.89787E-06  5406   0.286E-02    0.297E-02
DAV:  65    -0.754866398267E+03    0.61293E-06   -0.44055E-06  4695   0.161E-02
   1 F= -.75486640E+03 E0= -.75486640E+03  d E =-.386123E-42  mag=    24.0000

spin component  1
  0.9242  0.0002 -0.0000 -0.0121 -0.0000
  0.0002  0.9338 -0.0002 -0.0001 -0.0120
 -0.0000 -0.0002  0.9176  0.0004  0.0000
 -0.0121 -0.0001  0.0004  0.9338 -0.0001
 -0.0000 -0.0120  0.0000 -0.0001  0.9242
spin component  2
  0.6816 -0.0047  0.0074  0.3120 -0.0005
 -0.0047  0.4580  0.0042  0.0043  0.3128
  0.0074  0.0042  0.9021 -0.0077 -0.0039
  0.3120  0.0043 -0.0077  0.4549  0.0036
 -0.0005  0.3128 -0.0039  0.0036  0.6797
```

The traces are 4.6336 + 3.1763 = 7.8099.

Self-consistent, with LDAUU = -0.1 and LDAUJ = 0.1:

```
DAV:  23    -0.754578535818E+03   -0.23830E-04   -0.10204E-05  4245   0.493E-02    0.251E-02
DAV:  24    -0.754578535369E+03    0.44957E-06   -0.29374E-06  4587   0.106E-02
   1 F= -.75457854E+03 E0= -.75457854E+03  d E =-.158706E-39  mag=    24.0000

spin component  1
  0.9212  0.0002 -0.0000 -0.0128 -0.0000
  0.0002  0.9314 -0.0002 -0.0001 -0.0127
 -0.0000 -0.0002  0.9143  0.0005  0.0000
 -0.0128 -0.0001  0.0005  0.9314 -0.0001
 -0.0000 -0.0127  0.0000 -0.0001  0.9211
spin component  2
  0.6866 -0.0051  0.0075  0.3066 -0.0001
 -0.0051  0.4670  0.0042  0.0049  0.3069
  0.0075  0.0042  0.9032 -0.0080 -0.0039
  0.3066  0.0049 -0.0080  0.4636  0.0030
 -0.0001  0.3069 -0.0039  0.0030  0.6853
```

The traces are 4.6194 + 3.2057 = 7.8251.

For shifts of ±0.1 eV, χ₀ = (7.819 − 7.763) / 0.2 = 0.28000 and χ = (7.8254 − 7.8094) / 0.2 = 0.08000 electrons per eV. So U = 1/χ − 1/χ₀ = 12.50 − 3.57 = 8.93 eV, which the rounding of the printed numbers leaves uncertain by 0.10.

The energy falls by Nα + χα²/2, so the last cycles' energies give the same quantities by another road: χ₀ = (2 × (-754.7208499) − (-755.5040329) − (-753.9405127)) / 0.1² = 0.28456, and χ = (2 × (-754.7208419) − (-755.5033013) − (-753.9396565)) / 0.1² = 0.12741. From these U = 4.33 eV.

For shifts of ±0.05 eV, χ₀ = (7.805 − 7.777) / 0.1 = 0.28000 and χ = (7.8215 − 7.8140) / 0.1 = 0.07500 electrons per eV. So U = 1/χ − 1/χ₀ = 13.33 − 3.57 = 9.76 eV, which the rounding of the printed numbers leaves uncertain by 0.24.

The energy falls by Nα + χα²/2, so the last cycles' energies give the same quantities by another road: χ₀ = (2 × (-754.7208499) − (-755.1120787) − (-754.3303317)) / 0.05² = 0.28421, and χ = (2 × (-754.7208419) − (-755.1130113) − (-754.3303667)) / 0.05² = 0.67771. From these U = -2.04 eV.

For Hund's J the two spins are counted apart. With the density held they are half the sum and half the difference of the charge and the moment.

| Run | Lowering of ↑ (eV) | Of ↓ (eV) | ↑ electrons | ↓ electrons |
| --- | --- | --- | --- | --- |
| bare | 0.1 | 0.1 | 4.6155 | 3.2035 |
| bare | -0.1 | -0.1 | 4.6090 | 3.1540 |
| bare | 0.1 | -0.1 | 4.6160 | 3.1540 |
| bare | -0.1 | 0.1 | 4.6085 | 3.2035 |
| screened | 0.1 | 0.1 | 4.6268 | 3.1986 |
| screened | -0.1 | -0.1 | 4.6265 | 3.1829 |
| screened | 0.1 | -0.1 | 4.6336 | 3.1763 |
| screened | -0.1 | 0.1 | 4.6194 | 3.2057 |

Half the sum of the two kinds of shift's slopes is the answer to ↑ alone, and half their difference that to ↓ alone. With a row for each spin that answers and a column for each that is shifted, χ₀ = [[0.0350, -0.0025], [0.0000, 0.2475]] and χ = [[0.0363, -0.0348], [-0.0343, 0.1128]]. Then f = χ⁻¹ − χ₀⁻¹ = [[10.35, 11.71], [11.82, 8.47]] eV, and J = (f↑↓ + f↓↑ − f↑↑ − f↓↓) / 4 = 1.18 eV. With no numerical error f↑↓ and f↓↑ would be equal. That formula weighs the two spins equally. Under opposite shifts they really change by a = 0.0710 and b = -0.1470 per eV, and with those weights J = −((f↑↑ − f↓↑)a + (f↑↓ − f↓↓)b) / (2(a − b)) = 1.33 eV. The latter is the one quoted, and moving the printed numbers at random by their rounding moves it by 0.141 eV.

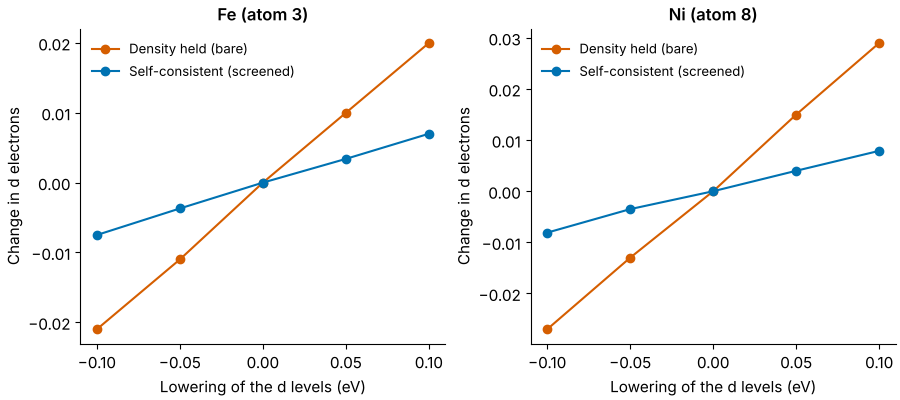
The electrons that one atom's shell gains as its levels are lowered, in the cell of 36 atoms. U is the inverse slope of the screened line less that of the bare one.

#### Results of the linear response

Fe (atom 3) has U = 8.92 eV in the cell of 36 atoms, from the counts. Its errors are 0.13 eV from the printed digits, 9.89 eV from the difference between counts and energies, 2.51 eV from halving the shift (by the energies), or 10.21 eV in quadrature. Its J is 1.36 ± 0.15 eV, with 0.15 from the printed digits, 0.02 from the weighting of the spins.

Ni (atom 8) has U = 8.93 eV in the cell of 36 atoms, from the counts. Its errors are 0.10 eV from the printed digits, 4.59 eV from the difference between counts and energies, 6.38 eV from halving the shift (by the energies), or 7.86 eV in quadrature. Its J is 1.33 ± 0.21 eV, with 0.14 from the printed digits, 0.15 from the weighting of the spins.

### The U that is adopted

All of this crystal's polymorphs share one U for each element, so that their results can be compared. It was fixed on polymorph F2, and is rounded to 0.1 eV. Each of Fe and Ni takes the U that matches HSE06's moment, since a d shell's sharing of electrons with its neighbours sets bond lengths and magnetic couplings.

| Element | U (eV) | Fixed by |
| --- | --- | --- |
| Fe | 2.2 | HSE06's moment |
| Ni | 2.3 | HSE06's moment |

### Wall times of this state's scan and responses

```
VASP, r²SCAN+U at U = 4 eV, begun from free atoms: 36 atoms, 2×2×1 k-mesh, 1388 s with any restarts, on 60 CPU cores (Intel(R) Xeon(R) Processor)
VASP, r²SCAN+U at U = 2 eV, begun from another U's orbitals: 36 atoms, 2×2×1 k-mesh, 587 s with any restarts, on 60 CPU cores (Intel(R) Xeon(R) Processor)
VASP, r²SCAN+U at U = 0 eV, begun from another U's orbitals: 36 atoms, 2×2×1 k-mesh, 835 s with any restarts, on 60 CPU cores (Intel(R) Xeon(R) Processor)
VASP, r²SCAN+U at U = 6 eV, begun from another U's orbitals: 36 atoms, 2×2×1 k-mesh, 357 s with any restarts, on 60 CPU cores (Intel(R) Xeon(R) Processor)
VASP, r²SCAN+U at U = 8 eV, begun from another U's orbitals: 36 atoms, 2×2×1 k-mesh, 382 s with any restarts, on 60 CPU cores (Intel(R) Xeon(R) Processor)
VASP, r²SCAN+U at U = 10 eV, begun from another U's orbitals: 36 atoms, 2×2×1 k-mesh, 378 s with any restarts, on 60 CPU cores (Intel(R) Xeon(R) Processor)
VASP, HSE06, begun from r²SCAN+U's orbitals: 36 atoms, 2×2×1 k-mesh, 5580 s with any restarts, on 24 CPU cores (Intel(R) Xeon(R) Processor)
VASP, r²SCAN's ground state, from free atoms: 36 atoms, 3×3×1 k-mesh, 912 s with any restarts, on 60 CPU cores (Intel(R) Xeon(R) Processor)
VASP, r²SCAN, with the density held, after a shift of 0 eV on atom 3: 36 atoms, 3×3×1 k-mesh, 56 s with any restarts, on 60 CPU cores (Intel(R) Xeon(R) Processor)
VASP, r²SCAN, with the density held, after a shift of 0.1 eV on atom 3: 36 atoms, 3×3×1 k-mesh, 80 s with any restarts, on 60 CPU cores (Intel(R) Xeon(R) Processor)
VASP, r²SCAN, with the density held, after a shift of -0.1 eV on atom 3: 36 atoms, 3×3×1 k-mesh, 85 s with any restarts, on 60 CPU cores (Intel(R) Xeon(R) Processor)
VASP, r²SCAN, self-consistent, after a shift of 0.1 eV on atom 3: 36 atoms, 3×3×1 k-mesh, 1173 s with any restarts, on 60 CPU cores (Intel(R) Xeon(R) Processor)
VASP, r²SCAN, self-consistent, after a shift of -0.1 eV on atom 3: 36 atoms, 3×3×1 k-mesh, 526 s with any restarts, on 60 CPU cores (Intel(R) Xeon(R) Processor)
VASP, r²SCAN, with the density held, after a shift of 0.05 eV on atom 3: 36 atoms, 3×3×1 k-mesh, 64 s with any restarts, on 60 CPU cores (Intel(R) Xeon(R) Processor)
VASP, r²SCAN, with the density held, after a shift of -0.05 eV on atom 3: 36 atoms, 3×3×1 k-mesh, 83 s with any restarts, on 60 CPU cores (Intel(R) Xeon(R) Processor)
VASP, r²SCAN, self-consistent, after a shift of 0.05 eV on atom 3: 36 atoms, 3×3×1 k-mesh, 853 s with any restarts, on 60 CPU cores (Intel(R) Xeon(R) Processor)
VASP, r²SCAN, self-consistent, after a shift of -0.05 eV on atom 3: 36 atoms, 3×3×1 k-mesh, 3203 s with any restarts, on 60 CPU cores (Intel(R) Xeon(R) Processor)
VASP, r²SCAN, with the density held, after opposite shifts of 0.1 eV on atom 3: 36 atoms, 3×3×1 k-mesh, 62 s with any restarts, on 60 CPU cores (Intel(R) Xeon(R) Processor)
VASP, r²SCAN, with the density held, after opposite shifts of -0.1 eV on atom 3: 36 atoms, 3×3×1 k-mesh, 67 s with any restarts, on 60 CPU cores (Intel(R) Xeon(R) Processor)
VASP, r²SCAN, self-consistent, after opposite shifts of 0.1 eV on atom 3: 36 atoms, 3×3×1 k-mesh, 1658 s with any restarts, on 60 CPU cores (Intel(R) Xeon(R) Processor)
VASP, r²SCAN, self-consistent, after opposite shifts of -0.1 eV on atom 3: 36 atoms, 3×3×1 k-mesh, 333 s with any restarts, on 60 CPU cores (Intel(R) Xeon(R) Processor)
VASP, r²SCAN's ground state, from free atoms: 36 atoms, 3×3×1 k-mesh, 2412 s with any restarts, on 60 CPU cores (Intel(R) Xeon(R) Processor)
VASP, r²SCAN, with the density held, after a shift of 0 eV on atom 8: 36 atoms, 3×3×1 k-mesh, 87 s with any restarts, on 60 CPU cores (Intel(R) Xeon(R) Processor)
VASP, r²SCAN, with the density held, after a shift of 0.1 eV on atom 8: 36 atoms, 3×3×1 k-mesh, 105 s with any restarts, on 60 CPU cores (Intel(R) Xeon(R) Processor)
VASP, r²SCAN, with the density held, after a shift of -0.1 eV on atom 8: 36 atoms, 3×3×1 k-mesh, 82 s with any restarts, on 60 CPU cores (Intel(R) Xeon(R) Processor)
VASP, r²SCAN, self-consistent, after a shift of 0.1 eV on atom 8: 36 atoms, 3×3×1 k-mesh, 1004 s with any restarts, on 60 CPU cores (Intel(R) Xeon(R) Processor)
VASP, r²SCAN, self-consistent, after a shift of -0.1 eV on atom 8: 36 atoms, 3×3×1 k-mesh, 1011 s with any restarts, on 60 CPU cores (Intel(R) Xeon(R) Processor)
VASP, r²SCAN, with the density held, after a shift of 0.05 eV on atom 8: 36 atoms, 3×3×1 k-mesh, 94 s with any restarts, on 60 CPU cores (Intel(R) Xeon(R) Processor)
VASP, r²SCAN, with the density held, after a shift of -0.05 eV on atom 8: 36 atoms, 3×3×1 k-mesh, 94 s with any restarts, on 60 CPU cores (Intel(R) Xeon(R) Processor)
VASP, r²SCAN, self-consistent, after a shift of 0.05 eV on atom 8: 36 atoms, 3×3×1 k-mesh, 805 s with any restarts, on 60 CPU cores (Intel(R) Xeon(R) Processor)
VASP, r²SCAN, self-consistent, after a shift of -0.05 eV on atom 8: 36 atoms, 3×3×1 k-mesh, 3925 s with any restarts, on 60 CPU cores (Intel(R) Xeon(R) Processor)
VASP, r²SCAN, with the density held, after opposite shifts of 0.1 eV on atom 8: 36 atoms, 3×3×1 k-mesh, 72 s with any restarts, on 60 CPU cores (Intel(R) Xeon(R) Processor)
VASP, r²SCAN, with the density held, after opposite shifts of -0.1 eV on atom 8: 36 atoms, 3×3×1 k-mesh, 78 s with any restarts, on 60 CPU cores (Intel(R) Xeon(R) Processor)
VASP, r²SCAN, self-consistent, after opposite shifts of 0.1 eV on atom 8: 36 atoms, 3×3×1 k-mesh, 1131 s with any restarts, on 60 CPU cores (Intel(R) Xeon(R) Processor)
VASP, r²SCAN, self-consistent, after opposite shifts of -0.1 eV on atom 8: 36 atoms, 3×3×1 k-mesh, 473 s with any restarts, on 60 CPU cores (Intel(R) Xeon(R) Processor)
```

### Limits

The open shells' moments start parallel. That need not be the lowest spin order, so gaps in another order or on another k-mesh will differ. There is no spin–orbit coupling, and the atoms are held where r²SCAN+rVV10 put them. The runs leave out rVV10. A U belongs to the projectors on which it acts, here those of VASP's Fe_sv_GW, Ni_sv_GW, and doesn't carry over to another code or another PAW file. Only the atoms named were shifted. Any other kind of site may answer differently, which the errors leave out. A matched U is a fit to HSE06, and the linear response's is a curvature of r²SCAN's energy, so the two need not agree, and neither's error covers their difference. The scan gives the same U to every open shell, so its gaps answer to those shells together. The response is from one cell only, whose size is untested, for Fe (atom 3), Ni (atom 8).

Further known sources of error: the electrons' incomplete convergence.

## Thermal expansion and heat capacity of polymorph F2

The phonons here are calculated in the learned interatomic potential that was used for the structure search.

A harmonic crystal doesn't expand. A real one does because its frequencies change with strain, so that straining it can lower the phonons' free energy at the cost of some elastic energy. Two routes are taken. The first expands to first order about the static structure, which gives every direction. The second finds the least of the free energy over several volumes, which also gives the bulk modulus against temperature, but it keeps the static shape of the cell at each volume. Neither includes the change of frequency that the phonons' own amplitudes bring.

Polymorph F2 is an ensemble of orderings, and the values are those of ordering F2-18 (P1, 36 atoms) alone. It stands for 80% of the weight at 300 K, which is its own and that of any other orderings that weren't calculated and are assigned to it. It is periodic, so disorder among the sites isn't included.

### Polymorph F2

The ordering (P1, 36 atoms) was taken from DFT and relaxed again in the learned potential, since phonons need a structure at rest in the forces that are used. Its volume went from 33.396 to 32.755 Å³ per atom, a change of −1.9%, and the furthest that an atom moved within the cell was 0.049 Å. The conventional cell is then a = 7.972, b = 7.972 and c = 21.458 Å, with α = 82.6°, β = 88.1° and γ = 60.7°.

The force constants come from moving each of the 36 atoms of the primitive cell by ±0.02 Å along three axes, in a supercell of 252 atoms whose shortest repeat is 21.0 Å. On a mesh of 12×12×4 wave vectors, which avoids Γ, the frequencies reach 6.41 THz and average 3.14 THz. The lowest is 0.09 THz, so none is imaginary.

The mesh's modes are spread as follows, per atom of the crystal. Each mode is divided among the elements by their shares of its kinetic energy.

| Frequency (THz) | All | Fe | Ni | Zn | I |
| --- | --- | --- | --- | --- | --- |
| 0.00 to 0.21 | 0.0019 | 0.0001 | 0.0001 | 0.0002 | 0.0016 |
| 0.21 to 0.43 | 0.0090 | 0.0005 | 0.0005 | 0.0007 | 0.0072 |
| 0.43 to 0.64 | 0.0291 | 0.0013 | 0.0013 | 0.0031 | 0.0235 |
| 0.64 to 0.86 | 0.0557 | 0.0024 | 0.0021 | 0.0062 | 0.0449 |
| 0.86 to 1.07 | 0.0842 | 0.0038 | 0.0031 | 0.0083 | 0.0690 |
| 1.07 to 1.28 | 0.1166 | 0.0043 | 0.0035 | 0.0132 | 0.0956 |
| 1.28 to 1.50 | 0.1517 | 0.0051 | 0.0038 | 0.0159 | 0.1269 |
| 1.50 to 1.71 | 0.1146 | 0.0072 | 0.0046 | 0.0106 | 0.0922 |
| 1.71 to 1.92 | 0.1629 | 0.0100 | 0.0059 | 0.0157 | 0.1313 |
| 1.92 to 2.14 | 0.1788 | 0.0106 | 0.0074 | 0.0149 | 0.1460 |
| 2.14 to 2.35 | 0.2317 | 0.0100 | 0.0047 | 0.0106 | 0.2065 |
| 2.35 to 2.57 | 0.2301 | 0.0087 | 0.0046 | 0.0048 | 0.2120 |
| 2.57 to 2.78 | 0.0978 | 0.0041 | 0.0031 | 0.0004 | 0.0902 |
| 2.78 to 2.99 | 0.1127 | 0.0101 | 0.0039 | 0.0001 | 0.0986 |
| 2.99 to 3.21 | 0.0814 | 0.0041 | 0.0042 | 0.0001 | 0.0730 |
| 3.21 to 3.42 | 0.0788 | 0.0011 | 0.0009 | 0.0000 | 0.0768 |
| 3.42 to 3.63 | 0.1628 | 0.0008 | 0.0004 | 0.0003 | 0.1613 |
| 3.63 to 3.85 | 0.0489 | 0.0001 | 0.0000 | 0.0010 | 0.0477 |
| 3.85 to 4.06 | 0.0941 | 0.0204 | 0.0147 | 0.0011 | 0.0579 |
| 4.06 to 4.28 | 0.1478 | 0.0535 | 0.0522 | 0.0002 | 0.0419 |
| 4.28 to 4.49 | 0.1460 | 0.0373 | 0.0772 | 0.0001 | 0.0315 |
| 4.49 to 4.70 | 0.0739 | 0.0245 | 0.0344 | 0.0001 | 0.0149 |
| 4.70 to 4.92 | 0.0754 | 0.0173 | 0.0247 | 0.0147 | 0.0188 |
| 4.92 to 5.13 | 0.0943 | 0.0261 | 0.0321 | 0.0148 | 0.0213 |
| 5.13 to 5.34 | 0.1416 | 0.0370 | 0.0321 | 0.0361 | 0.0365 |
| 5.34 to 5.56 | 0.1144 | 0.0287 | 0.0106 | 0.0471 | 0.0280 |
| 5.56 to 5.77 | 0.0540 | 0.0041 | 0.0011 | 0.0329 | 0.0159 |
| 5.77 to 5.99 | 0.0600 | 0.0001 | 0.0001 | 0.0424 | 0.0174 |
| 5.99 to 6.20 | 0.0307 | 0.0001 | 0.0000 | 0.0231 | 0.0075 |
| 6.20 to 6.41 | 0.0191 | 0.0001 | 0.0000 | 0.0146 | 0.0044 |

#### Heat capacity and entropy

With x = hν/kT, a mode adds k·x²eˣ/(eˣ − 1)² to the heat capacity, k[x/(eˣ − 1) − ln(1 − e⁻ˣ)] to the entropy, and hν/2 + kT ln(1 − e⁻ˣ) to the free energy. These are averaged over the mesh, and given per atom. The mean square frequency is 12.08 THz², which corresponds to a Debye temperature of (h/k)·√(5⟨ν²⟩/3) = 215 K.

| T (K) | Free energy (meV) | Energy (meV) | Entropy (k) | Cv (k) | Cv (J/(g K)) |
| --- | --- | --- | --- | --- | --- |
| 0 | 19.46 | 19.46 | 0.0000 | 0.0000 | 0.0000 |
| 30 | 19.09 | 20.27 | 0.4575 | 0.8686 | 0.0690 |
| 40 | 18.57 | 21.19 | 0.7615 | 1.2538 | 0.0997 |
| 50 | 17.77 | 22.41 | 1.0772 | 1.5777 | 0.1254 |
| 75 | 14.62 | 26.47 | 1.8328 | 2.1324 | 0.1695 |
| 100 | 9.95 | 31.43 | 2.4924 | 2.4386 | 0.1938 |
| 125 | 3.95 | 36.88 | 3.0571 | 2.6138 | 0.2078 |
| 150 | −3.17 | 42.64 | 3.5439 | 2.7205 | 0.2163 |
| 200 | −20.23 | 54.64 | 4.3444 | 2.8358 | 0.2254 |
| 250 | −40.38 | 66.99 | 4.9840 | 2.8927 | 0.2300 |
| 300 | −63.03 | 79.53 | 5.5145 | 2.9246 | 0.2325 |
| 350 | −87.79 | 92.18 | 5.9669 | 2.9442 | 0.2340 |
| 400 | −114.36 | 104.90 | 6.3610 | 2.9571 | 0.2351 |
| 450 | −142.54 | 117.66 | 6.7098 | 2.9660 | 0.2358 |
| 500 | −172.13 | 130.45 | 7.0226 | 2.9724 | 0.2363 |
| 600 | −235.06 | 156.10 | 7.5654 | 2.9807 | 0.2369 |
| 700 | −302.28 | 181.81 | 8.0253 | 2.9858 | 0.2373 |
| 800 | −373.19 | 207.56 | 8.4242 | 2.9891 | 0.2376 |
| 900 | −447.34 | 233.33 | 8.7764 | 2.9913 | 0.2378 |
| 1000 | −524.35 | 259.11 | 9.0916 | 2.9930 | 0.2379 |

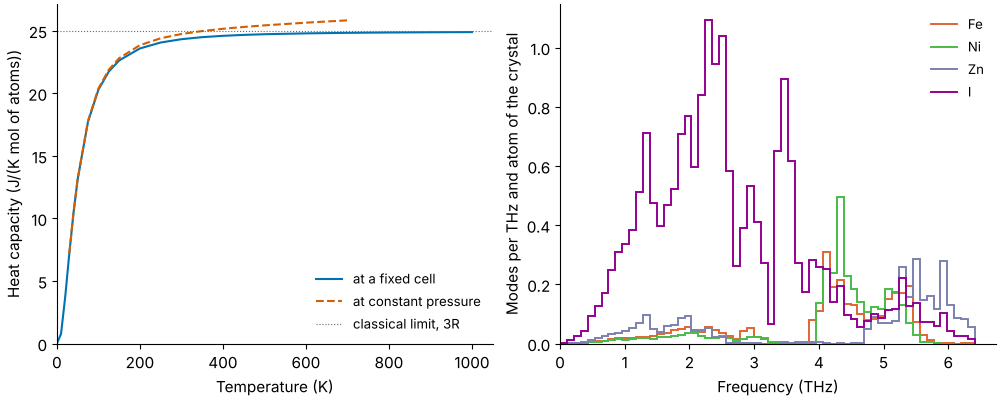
The lattice's heat capacity in F2 (left), and the density of the phonons from which it comes, divided among the elements by their shares of each mode's kinetic energy (right). The curve at constant pressure ends before the strain from warming passes 1.7% in the mean or 3% in one direction.

#### Stiffness

The cell was strained by ±0.6% in each of the six Voigt directions, with shears as engineering strains, and its atoms were relaxed each time. x, y and z are the Cartesian axes in which the conventional cell's unit vectors are a = (−0.489, −0.872, 0.000), b = (−1.000, 0.000, 0.000), c = (−0.128, 0.034, −0.991). Stresses are in GPa, and positive in tension.

| Strain | xx | yy | zz | yz | xz | xy | Energy (meV/atom) | Largest shift (Å) |
| --- | --- | --- | --- | --- | --- | --- | --- | --- |
| +xx | 0.311 | 0.112 | 0.041 | −0.002 | −0.002 | 0.004 | 0.194 | 0.009 |
| −xx | −0.326 | −0.115 | −0.045 | 0.003 | 0.002 | −0.005 | 0.200 | 0.009 |
| +yy | 0.111 | 0.319 | 0.039 | 0.001 | 0.000 | −0.011 | 0.197 | 0.010 |
| −yy | −0.116 | −0.332 | −0.041 | −0.001 | 0.001 | 0.011 | 0.204 | 0.008 |
| +zz | 0.042 | 0.039 | 0.072 | 0.001 | 0.001 | 0.003 | 0.046 | 0.023 |
| −zz | −0.045 | −0.042 | −0.076 | −0.001 | −0.001 | −0.002 | 0.048 | 0.024 |
| +yz | −0.003 | 0.001 | 0.000 | 0.033 | −0.004 | −0.001 | 0.022 | 0.012 |
| −yz | 0.002 | −0.001 | −0.001 | −0.033 | 0.005 | 0.001 | 0.022 | 0.012 |
| +xz | −0.002 | −0.001 | 0.000 | −0.004 | 0.028 | −0.003 | 0.019 | 0.013 |
| −xz | 0.002 | 0.000 | −0.002 | 0.005 | −0.028 | 0.003 | 0.019 | 0.013 |
| +xy | 0.004 | −0.013 | 0.002 | −0.001 | −0.003 | 0.113 | 0.069 | 0.009 |
| −xy | −0.005 | 0.009 | −0.003 | 0.001 | 0.003 | −0.113 | 0.069 | 0.010 |

Each column of the stiffness is the difference between two such stresses over 0.012. So C₁₁ = (0.311 − (−0.326))/0.012 = 53.1 GPa. Making the matrix symmetric and giving it the relaxed structure's symmetry changes no entry by more than 0.1 GPa.

| C (GPa) | xx | yy | zz | yz | xz | xy |
| --- | --- | --- | --- | --- | --- | --- |
| xx | 53.1 | 18.9 | 7.2 | −0.4 | −0.3 | 0.7 |
| yy | 18.9 | 54.2 | 6.7 | 0.2 | −0.1 | −1.8 |
| zz | 7.2 | 6.7 | 12.3 | 0.1 | 0.2 | 0.4 |
| yz | −0.4 | 0.2 | 0.1 | 5.5 | −0.8 | −0.1 |
| xz | −0.3 | −0.1 | 0.2 | −0.8 | 4.7 | −0.5 |
| xy | 0.7 | −1.8 | 0.4 | −0.1 | −0.5 | 18.9 |

Its least eigenvalue is 4.2 GPa, so it resists every strain. Its inverse is the compliance S, and one over the sum of S's upper left nine entries is the static bulk modulus under even pressure, 11.4 GPa.

#### Grüneisen parameters

The force constants were calculated again in each of the twelve strained cells. A mode with eigenvector e and angular frequency ω then has γᵢ = −⟨e|∂D/∂εᵢ|e⟩/(2ω²) = −∂ln ω/∂εᵢ, where D is the dynamical matrix, and its volume parameter is the mean of γ along x, y and z. The optical modes at Γ are these. Modes within 0.005 THz share their mean. No separate long-range electric term is added to the phonons, so the splitting of longitudinal from transverse optical modes is missing at Γ and rough near it.

| Mode | THz | Mostly | γ xx | γ yy | γ zz | γ volume |
| --- | --- | --- | --- | --- | --- | --- |
| 4 | 0.33 | I 80% | 1.78 | 2.30 | 6.34 | 3.48 |
| 5 | 0.41 | I 81% | 1.51 | 2.49 | 4.66 | 2.89 |
| 6 | 0.43 | I 81% | 2.49 | 1.64 | 5.70 | 3.28 |
| 7 | 0.44 | I 81% | 2.68 | 1.58 | 4.63 | 2.96 |
| 8 | 0.73 | I 79% | 2.97 | 2.77 | 5.70 | 3.81 |
| 9 | 0.76 | I 82% | 2.31 | 2.16 | 3.81 | 2.76 |
| 10 | 0.91 | I 90% | −1.42 | −0.89 | 2.61 | 0.10 |
| 11 | 1.09 | I 72% | 0.60 | 0.22 | 1.59 | 0.80 |
| 12 | 1.23 | I 84% | 1.52 | 1.64 | 2.33 | 1.83 |
| 13 | 1.28 | I 90% | 1.31 | 0.98 | 1.08 | 1.12 |
| 14 | 1.30 | I 99% | 1.40 | 1.70 | 1.68 | 1.59 |
| 15 | 1.33 | I 98% | 1.59 | 1.60 | 1.62 | 1.60 |
| 16 | 1.34 | I 79% | −0.02 | −0.09 | 1.45 | 0.45 |
| 17 | 1.35 | I 67% | 0.41 | −0.24 | 0.33 | 0.17 |
| 18 | 1.35 | I 67% | 0.41 | −0.24 | 0.33 | 0.17 |
| 19 | 1.77 | I 70% | 0.69 | 0.51 | 0.10 | 0.43 |
| 20 | 1.78 | I 69% | 0.65 | 0.50 | 0.13 | 0.43 |
| 21 | 1.87 | I 83% | 0.37 | 0.82 | 0.05 | 0.41 |
| 22 | 1.89 | I 82% | 0.43 | 0.94 | 0.14 | 0.50 |
| 23 | 1.90 | I 75% | −0.29 | −0.08 | 0.10 | −0.09 |
| 24 | 1.91 | I 79% | 0.08 | 0.22 | 0.21 | 0.17 |
| 25 | 1.97 | I 72% | 0.95 | 1.01 | 0.13 | 0.69 |
| 26 | 1.98 | I 75% | 0.77 | 0.54 | 0.35 | 0.55 |
| 27 | 2.02 | I 75% | −0.05 | 0.21 | 0.14 | 0.10 |
| 28 | 2.03 | I 78% | 1.15 | 0.98 | 0.79 | 0.97 |
| 29 | 2.04 | I 83% | 0.98 | 0.95 | 0.76 | 0.89 |
| 30 | 2.06 | I 97% | 1.44 | 1.97 | 0.23 | 1.21 |
| 31 | 2.08 | I 92% | 0.79 | 1.01 | 0.16 | 0.65 |
| 32 | 2.09 | I 95% | 1.45 | 1.55 | 0.32 | 1.11 |
| 33 | 2.10 | I 93% | 1.18 | 1.73 | 0.24 | 1.05 |
| 34 | 2.11 | I 98% | 1.20 | 1.54 | 0.30 | 1.01 |
| 35 | 2.13 | I 88% | 1.09 | 0.64 | 0.39 | 0.71 |
| 36 | 2.13 | I 92% | 1.38 | 1.69 | 0.47 | 1.18 |
| 37 | 2.14 | I 93% | 0.90 | 1.02 | 0.50 | 0.81 |
| 38 | 2.15 | I 87% | 0.90 | 1.02 | 0.50 | 0.81 |
| 39 | 2.15 | I 90% | 1.17 | 1.51 | 0.55 | 1.08 |
| 40 | 2.18 | I 86% | 1.37 | 1.39 | 0.61 | 1.13 |
| 41 | 2.18 | I 81% | 0.34 | 0.70 | 0.25 | 0.43 |
| 42 | 2.20 | I 86% | 1.08 | 0.40 | 0.25 | 0.58 |
| 43 | 2.21 | I 97% | 1.25 | 0.35 | 0.32 | 0.64 |
| 44 | 2.22 | I 93% | 1.69 | 1.55 | 0.39 | 1.21 |
| 45 | 2.26 | I 98% | 1.39 | 1.41 | 0.83 | 1.21 |
| 46 | 2.28 | I 81% | 0.85 | 0.70 | 0.78 | 0.78 |
| 47 | 2.38 | I 99% | 1.24 | 1.52 | 0.53 | 1.10 |
| 48 | 2.44 | I 100% | 1.11 | 1.25 | 0.43 | 0.93 |
| 49 | 2.51 | I 99% | 1.26 | 1.25 | 0.57 | 1.03 |
| 50 | 2.53 | I 98% | 1.14 | 1.52 | 0.64 | 1.10 |
| 51 | 2.54 | I 92% | 0.89 | 1.78 | 0.72 | 1.13 |
| 52 | 2.55 | I 94% | 0.89 | 1.78 | 0.72 | 1.13 |
| 53 | 2.57 | I 99% | 1.53 | 1.20 | 0.83 | 1.19 |
| 54 | 2.61 | I 100% | 1.35 | 1.12 | 0.80 | 1.09 |
| 55 | 2.83 | I 73% | −0.21 | 0.06 | 0.31 | 0.05 |
| 56 | 2.88 | I 73% | 0.18 | 0.14 | 0.17 | 0.17 |
| 57 | 2.89 | I 73% | 0.15 | −0.16 | 0.41 | 0.13 |
| 58 | 3.12 | I 82% | 0.16 | 0.31 | 0.19 | 0.22 |
| 59 | 3.17 | I 84% | 0.38 | 0.08 | 0.40 | 0.29 |
| 60 | 3.21 | I 79% | 0.06 | 0.12 | 0.22 | 0.13 |
| 61 | 3.48 | I 100% | 0.70 | 0.67 | 0.36 | 0.57 |
| 62 | 3.53 | I 100% | 1.18 | 1.20 | 0.14 | 0.84 |
| 63 | 3.54 | I 100% | 1.01 | 0.84 | 0.83 | 0.89 |
| 64 | 3.56 | I 100% | 1.24 | 1.27 | 0.34 | 0.95 |
| 65 | 3.57 | I 100% | 1.30 | 0.98 | 0.19 | 0.82 |
| 66 | 3.61 | I 100% | 1.20 | 1.23 | 0.12 | 0.85 |
| 67 | 3.65 | I 100% | 1.03 | 0.88 | 0.38 | 0.76 |
| 68 | 3.67 | I 100% | 1.22 | 1.04 | 0.37 | 0.88 |
| 69 | 3.75 | I 100% | 1.27 | 1.14 | 0.31 | 0.91 |
| 70 | 3.93 | Fe 72% | 1.05 | 2.18 | 0.23 | 1.15 |
| 71 | 3.99 | I 99% | 0.65 | 0.71 | 0.37 | 0.58 |
| 72 | 4.01 | Ni 82% | 1.04 | 3.37 | 0.08 | 1.50 |
| 73 | 4.01 | I 95% | 0.93 | 0.65 | 0.29 | 0.62 |
| 74 | 4.01 | I 95% | 0.93 | 0.65 | 0.29 | 0.62 |
| 75 | 4.06 | Fe 73% | 1.46 | 1.55 | 0.33 | 1.12 |
| 76 | 4.12 | Ni 67% | 1.74 | 3.52 | 0.14 | 1.80 |
| 77 | 4.12 | Ni 39% | 2.26 | 2.90 | 0.33 | 1.83 |
| 78 | 4.13 | Fe 53% | 1.88 | 2.76 | 0.14 | 1.59 |
| 79 | 4.20 | Fe 42% | 2.07 | 2.42 | 0.35 | 1.61 |
| 80 | 4.26 | Ni 57% | 2.03 | 2.22 | 0.18 | 1.47 |
| 81 | 4.30 | Ni 46% | 2.32 | 1.51 | 0.29 | 1.37 |
| 82 | 4.31 | Ni 71% | 1.23 | 2.81 | 0.46 | 1.50 |
| 83 | 4.32 | Ni 65% | 2.93 | 1.14 | 0.32 | 1.46 |
| 84 | 4.33 | Ni 56% | 1.53 | 2.06 | 0.38 | 1.32 |
| 85 | 4.35 | Fe 69% | 1.96 | 1.99 | 0.32 | 1.42 |
| 86 | 4.39 | Ni 43% | 2.47 | 1.41 | 0.42 | 1.43 |
| 87 | 4.41 | Fe 36% | 2.11 | 1.32 | 0.28 | 1.24 |
| 88 | 4.44 | Ni 75% | 2.46 | 1.22 | 0.24 | 1.30 |
| 89 | 4.75 | Zn 61% | 0.72 | 0.75 | 0.52 | 0.66 |
| 90 | 4.80 | Zn 60% | 0.74 | 0.77 | 0.66 | 0.72 |
| 91 | 5.25 | Ni 84% | 1.46 | 1.11 | 0.00 | 0.86 |
| 92 | 5.27 | Zn 59% | 1.04 | 1.28 | 0.25 | 0.86 |
| 93 | 5.29 | Zn 57% | 1.05 | 1.28 | 0.30 | 0.88 |
| 94 | 5.35 | Ni 33% | 0.99 | 0.83 | 0.34 | 0.72 |
| 95 | 5.35 | Zn 47% | 0.86 | 0.76 | 0.82 | 0.81 |
| 96 | 5.39 | Fe 41% | 1.08 | 0.75 | 0.20 | 0.68 |
| 97 | 5.44 | Ni 30% | 0.96 | 0.73 | 0.18 | 0.62 |
| 98 | 5.46 | Ni 31% | 0.94 | 0.85 | 0.12 | 0.64 |
| 99 | 5.48 | Fe 52% | 0.88 | 0.90 | 0.14 | 0.64 |
| 100 | 5.50 | Zn 36% | 0.66 | 0.72 | 0.29 | 0.56 |
| 101 | 5.50 | Zn 67% | 0.66 | 0.72 | 0.29 | 0.56 |
| 102 | 5.56 | Fe 64% | 1.18 | 0.83 | 0.16 | 0.72 |
| 103 | 5.71 | Zn 43% | 0.87 | 0.86 | 0.27 | 0.66 |
| 104 | 5.78 | Fe 39% | 0.99 | 0.88 | 0.30 | 0.72 |
| 105 | 5.91 | Zn 74% | 0.91 | 0.96 | −0.53 | 0.45 |
| 106 | 5.95 | Zn 72% | 0.78 | 0.69 | 0.52 | 0.66 |
| 107 | 5.98 | Zn 72% | 0.77 | 0.69 | 0.54 | 0.67 |
| 108 | 6.41 | Zn 75% | 0.71 | 0.67 | 0.17 | 0.52 |

Over the whole mesh, with the branches numbered by frequency at each wave vector:

| Branch | Range (THz) | Mean γ | Its standard deviation | Heat capacity at 300 K (k) | Mostly |
| --- | --- | --- | --- | --- | --- |
| 1 | 0.09 to 0.90 | 1.18 | 0.44 | 0.996 | I 79% |
| 2 | 0.12 to 0.94 | 1.64 | 0.62 | 0.999 | I 80% |
| 3 | 0.20 to 1.02 | 1.56 | 0.54 | 0.999 | I 81% |
| 4 | 0.31 to 1.08 | 1.50 | 0.45 | 0.998 | I 82% |
| 5 | 0.33 to 1.13 | 1.51 | 0.57 | 0.998 | I 82% |
| 6 | 0.45 to 1.18 | 1.47 | 0.60 | 0.998 | I 82% |
| 7 | 0.48 to 1.23 | 1.51 | 0.58 | 0.998 | I 83% |
| 8 | 0.52 to 1.25 | 1.46 | 0.55 | 0.997 | I 83% |
| 9 | 0.81 to 1.31 | 1.40 | 0.62 | 0.997 | I 83% |
| 10 | 0.91 to 1.34 | 1.09 | 0.40 | 0.997 | I 84% |
| 11 | 1.09 to 1.37 | 1.18 | 0.36 | 0.997 | I 81% |
| 12 | 1.20 to 1.41 | 1.31 | 0.36 | 0.996 | I 82% |
| 13 | 1.22 to 1.46 | 1.28 | 0.30 | 0.996 | I 83% |
| 14 | 1.29 to 1.48 | 1.31 | 0.27 | 0.996 | I 86% |
| 15 | 1.31 to 1.55 | 1.20 | 0.35 | 0.996 | I 84% |
| 16 | 1.33 to 1.61 | 1.17 | 0.32 | 0.995 | I 85% |
| 17 | 1.34 to 1.64 | 0.98 | 0.44 | 0.995 | I 80% |
| 18 | 1.37 to 1.68 | 0.94 | 0.39 | 0.995 | I 80% |
| 19 | 1.54 to 1.75 | 0.95 | 0.37 | 0.994 | I 80% |
| 20 | 1.55 to 1.86 | 0.91 | 0.35 | 0.994 | I 79% |
| 21 | 1.60 to 1.87 | 0.83 | 0.29 | 0.994 | I 80% |
| 22 | 1.61 to 1.89 | 0.82 | 0.30 | 0.993 | I 80% |
| 23 | 1.70 to 1.92 | 0.81 | 0.25 | 0.993 | I 79% |
| 24 | 1.76 to 1.93 | 0.86 | 0.24 | 0.993 | I 81% |
| 25 | 1.80 to 1.96 | 0.88 | 0.26 | 0.993 | I 81% |
| 26 | 1.82 to 1.98 | 0.87 | 0.26 | 0.992 | I 81% |
| 27 | 1.84 to 2.02 | 0.97 | 0.25 | 0.992 | I 82% |
| 28 | 1.88 to 2.05 | 0.92 | 0.21 | 0.992 | I 81% |
| 29 | 1.93 to 2.06 | 0.85 | 0.23 | 0.992 | I 81% |
| 30 | 1.96 to 2.10 | 0.87 | 0.22 | 0.991 | I 82% |
| 31 | 2.00 to 2.14 | 0.82 | 0.18 | 0.991 | I 81% |
| 32 | 2.02 to 2.21 | 0.91 | 0.18 | 0.991 | I 83% |
| 33 | 2.08 to 2.23 | 0.91 | 0.16 | 0.990 | I 85% |
| 34 | 2.11 to 2.24 | 0.81 | 0.17 | 0.990 | I 85% |
| 35 | 2.12 to 2.28 | 0.84 | 0.13 | 0.990 | I 90% |
| 36 | 2.14 to 2.30 | 0.87 | 0.16 | 0.989 | I 89% |
| 37 | 2.15 to 2.31 | 0.86 | 0.15 | 0.989 | I 88% |
| 38 | 2.15 to 2.33 | 0.88 | 0.15 | 0.989 | I 89% |
| 39 | 2.16 to 2.36 | 0.91 | 0.13 | 0.989 | I 92% |
| 40 | 2.17 to 2.38 | 0.92 | 0.14 | 0.989 | I 91% |
| 41 | 2.19 to 2.41 | 0.90 | 0.13 | 0.988 | I 92% |
| 42 | 2.20 to 2.42 | 0.95 | 0.14 | 0.988 | I 92% |
| 43 | 2.22 to 2.46 | 0.91 | 0.18 | 0.988 | I 91% |
| 44 | 2.22 to 2.48 | 0.90 | 0.12 | 0.988 | I 92% |
| 45 | 2.27 to 2.51 | 0.87 | 0.15 | 0.987 | I 91% |
| 46 | 2.27 to 2.52 | 0.84 | 0.11 | 0.987 | I 91% |
| 47 | 2.39 to 2.55 | 0.94 | 0.12 | 0.987 | I 94% |
| 48 | 2.44 to 2.63 | 0.93 | 0.12 | 0.986 | I 92% |
| 49 | 2.48 to 2.66 | 1.02 | 0.13 | 0.986 | I 93% |
| 50 | 2.50 to 2.72 | 0.90 | 0.16 | 0.986 | I 93% |
| 51 | 2.52 to 2.81 | 0.80 | 0.15 | 0.985 | I 91% |
| 52 | 2.55 to 2.88 | 0.77 | 0.15 | 0.985 | I 91% |
| 53 | 2.57 to 2.88 | 0.78 | 0.19 | 0.984 | I 92% |
| 54 | 2.61 to 2.92 | 0.90 | 0.20 | 0.984 | I 93% |
| 55 | 2.83 to 2.94 | 0.52 | 0.20 | 0.982 | I 85% |
| 56 | 2.87 to 2.96 | 0.56 | 0.18 | 0.982 | I 86% |
| 57 | 2.89 to 3.06 | 0.54 | 0.14 | 0.981 | I 88% |
| 58 | 2.97 to 3.12 | 0.51 | 0.20 | 0.980 | I 89% |
| 59 | 2.99 to 3.17 | 0.49 | 0.16 | 0.980 | I 89% |
| 60 | 3.06 to 3.22 | 0.57 | 0.22 | 0.979 | I 90% |
| 61 | 3.34 to 3.48 | 0.51 | 0.05 | 0.976 | I 99% |
| 62 | 3.35 to 3.53 | 0.64 | 0.12 | 0.976 | I 99% |
| 63 | 3.35 to 3.55 | 0.74 | 0.07 | 0.975 | I 99% |
| 64 | 3.37 to 3.56 | 0.75 | 0.07 | 0.975 | I 99% |
| 65 | 3.40 to 3.57 | 0.73 | 0.09 | 0.975 | I 99% |
| 66 | 3.44 to 3.61 | 0.70 | 0.16 | 0.974 | I 99% |
| 67 | 3.48 to 3.64 | 0.66 | 0.13 | 0.974 | I 99% |
| 68 | 3.52 to 3.66 | 0.71 | 0.09 | 0.973 | I 99% |
| 69 | 3.54 to 3.75 | 0.79 | 0.07 | 0.972 | I 98% |
| 70 | 3.65 to 3.96 | 0.72 | 0.08 | 0.970 | I 94% |
| 71 | 3.75 to 3.99 | 0.61 | 0.12 | 0.969 | I 94% |
| 72 | 3.91 to 4.00 | 0.91 | 0.32 | 0.967 | I 62% |
| 73 | 3.97 to 4.05 | 1.16 | 0.34 | 0.967 | I 38% |
| 74 | 4.00 to 4.11 | 1.02 | 0.48 | 0.966 | I 54% |
| 75 | 4.06 to 4.16 | 1.45 | 0.17 | 0.965 | Fe 56% |
| 76 | 4.11 to 4.21 | 1.66 | 0.12 | 0.964 | Ni 39% |
| 77 | 4.11 to 4.23 | 1.58 | 0.13 | 0.964 | Ni 49% |
| 78 | 4.13 to 4.26 | 1.54 | 0.11 | 0.963 | Ni 38% |
| 79 | 4.19 to 4.30 | 1.38 | 0.17 | 0.962 | Fe 39% |
| 80 | 4.26 to 4.33 | 1.41 | 0.08 | 0.962 | Ni 56% |
| 81 | 4.27 to 4.55 | 1.25 | 0.16 | 0.961 | Ni 41% |
| 82 | 4.29 to 4.60 | 1.24 | 0.17 | 0.960 | Ni 68% |
| 83 | 4.32 to 4.62 | 1.24 | 0.15 | 0.959 | Ni 61% |
| 84 | 4.33 to 4.64 | 1.26 | 0.13 | 0.959 | Ni 61% |
| 85 | 4.35 to 4.67 | 1.24 | 0.13 | 0.958 | Ni 46% |
| 86 | 4.39 to 4.71 | 1.21 | 0.14 | 0.957 | Fe 50% |
| 87 | 4.41 to 4.83 | 0.98 | 0.15 | 0.955 | Ni 43% |
| 88 | 4.44 to 4.90 | 0.94 | 0.14 | 0.953 | Ni 44% |
| 89 | 4.75 to 5.02 | 0.86 | 0.16 | 0.951 | Ni 37% |
| 90 | 4.78 to 5.12 | 0.77 | 0.09 | 0.950 | I 27% |
| 91 | 4.82 to 5.25 | 0.82 | 0.07 | 0.948 | Ni 48% |
| 92 | 4.83 to 5.27 | 0.76 | 0.05 | 0.947 | Fe 29% |
| 93 | 4.94 to 5.31 | 0.77 | 0.07 | 0.946 | Ni 29% |
| 94 | 4.98 to 5.34 | 0.76 | 0.07 | 0.945 | Fe 33% |
| 95 | 5.03 to 5.36 | 0.77 | 0.06 | 0.945 | Fe 30% |
| 96 | 5.12 to 5.39 | 0.75 | 0.05 | 0.944 | Fe 34% |
| 97 | 5.20 to 5.44 | 0.76 | 0.07 | 0.943 | Fe 32% |
| 98 | 5.24 to 5.46 | 0.80 | 0.07 | 0.942 | Zn 37% |
| 99 | 5.29 to 5.48 | 0.81 | 0.11 | 0.941 | Zn 36% |
| 100 | 5.34 to 5.50 | 0.64 | 0.06 | 0.940 | Fe 45% |
| 101 | 5.41 to 5.53 | 0.55 | 0.05 | 0.938 | Zn 55% |
| 102 | 5.44 to 5.57 | 0.56 | 0.06 | 0.938 | Zn 59% |
| 103 | 5.52 to 5.74 | 0.59 | 0.07 | 0.935 | Zn 54% |
| 104 | 5.59 to 5.77 | 0.59 | 0.07 | 0.934 | Zn 65% |
| 105 | 5.75 to 5.93 | 0.60 | 0.08 | 0.930 | Zn 68% |
| 106 | 5.91 to 6.03 | 0.64 | 0.03 | 0.928 | Zn 73% |
| 107 | 5.95 to 6.24 | 0.60 | 0.06 | 0.926 | Zn 75% |
| 108 | 6.05 to 6.41 | 0.57 | 0.03 | 0.921 | Zn 76% |

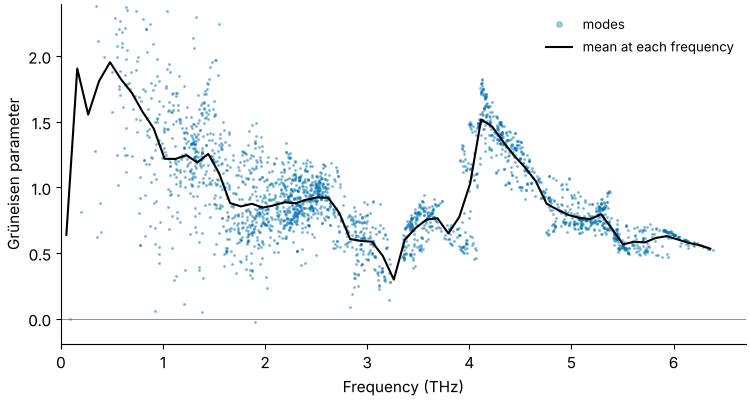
The volume Grüneisen parameters of 2,500 modes of F2 picked at random from the mesh, of which 13 lie outside the plot. A positive one softens as the crystal swells. Modes with a negative one hold 0.1% of the heat capacity at 300 K.

#### Expansion to first order

Warming at a fixed cell builds up a thermal pressure, positive in compression, whose slope with temperature is Σ c·γᵢ/V over the modes, where c is a mode's heat capacity. Letting the cell yield turns that into α = S·Σ c·γ/V. At 300 K, Cv = 2.9246 k per atom and V = 32.755 Å³ per atom, so Cv/V = 1.2327 MPa/K.

| Direction | γ, weighted by heat capacity | Thermal pressure's slope (MPa/K) | α (10⁻⁶/K) |
| --- | --- | --- | --- |
| xx | 1.121 | 1.382 | 15.12 |
| yy | 1.153 | 1.421 | 16.15 |
| zz | 0.554 | 0.683 | 38.04 |
| yz | −0.004 | −0.005 | −1.44 |
| xz | −0.008 | −0.010 | −2.57 |
| xy | −0.025 | −0.031 | −1.63 |

The first three add up to a volume coefficient of 69.3×10⁻⁶/K, and the shears are engineering strains. The tensor's principal values are 14.6, 16.6, 38.1×10⁻⁶/K. Zero-point motion alone swells the static cell by 0.42% in volume. The heat capacity at constant pressure adds T·V·α·C·α, which is 0.0498 k per atom at 300 K.

| T (K) | γ = αBV/Cv | α along a (10⁻⁶/K) | along b | along c | α volume | Volume over the static one (%) | Cp (J/(K mol of atoms)) |
| --- | --- | --- | --- | --- | --- | --- | --- |
| 30 | 0.973 | 3.25 | 3.18 | 23.70 | 31.13 | 0.457 | 7.229 |
| 40 | 0.855 | 5.23 | 5.17 | 27.78 | 39.49 | 0.493 | 10.440 |
| 50 | 0.789 | 7.05 | 6.98 | 30.35 | 45.86 | 0.536 | 13.144 |
| 75 | 0.712 | 10.34 | 10.26 | 33.70 | 55.94 | 0.664 | 17.791 |
| 100 | 0.682 | 12.21 | 12.13 | 35.22 | 61.22 | 0.811 | 20.378 |
| 125 | 0.667 | 13.29 | 13.21 | 36.02 | 64.17 | 0.968 | 21.876 |
| 150 | 0.658 | 13.94 | 13.86 | 36.49 | 65.94 | 1.131 | 22.803 |
| 200 | 0.650 | 14.66 | 14.57 | 36.99 | 67.85 | 1.466 | 23.840 |
| 250 | 0.646 | 15.01 | 14.92 | 37.23 | 68.78 | 1.808 | 24.390 |
| 300 | 0.644 | 15.21 | 15.12 | 37.36 | 69.31 | 2.153 | 24.730 |
| 350 | 0.642 | 15.33 | 15.24 | 37.44 | 69.63 | 2.501 | 24.968 |
| 400 | 0.641 | 15.41 | 15.32 | 37.50 | 69.84 | 2.850 | 25.148 |
| 450 | 0.641 | 15.46 | 15.38 | 37.53 | 69.98 | 3.199 | 25.296 |
| 500 | 0.640 | 15.50 | 15.42 | 37.56 | 70.09 | 3.549 | 25.422 |
| 600 | 0.640 | 15.55 | 15.47 | 37.59 | 70.22 | 4.251 | 25.637 |
| 700 | 0.639 | 15.59 | 15.50 | 37.62 | 70.30 | 4.954 | 25.824 |

Under 30 K the mesh is too coarse for the few modes that count. By 800 K the strain from warming has passed 1.7% in the mean or 3% in one direction, and a theory of first order gives no value.

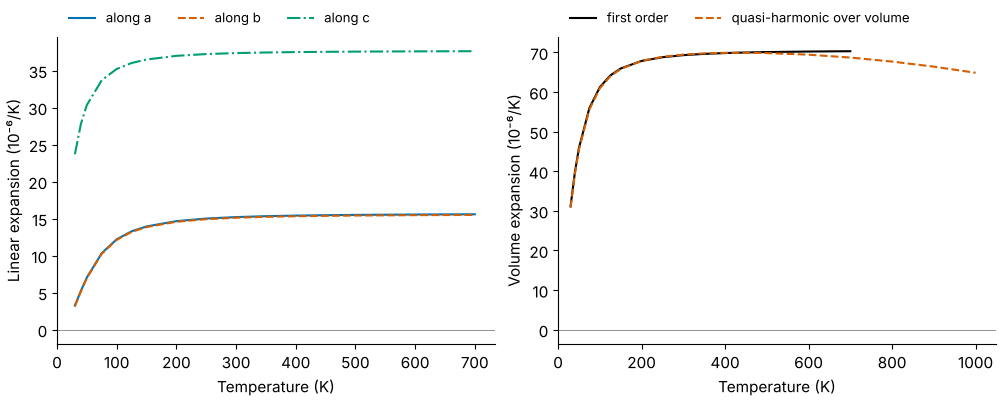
The coefficients of thermal expansion of F2, along the conventional cell's axes to first order (left) and of its volume (right). The first-order curves end before the strain from warming passes 1.7% in the mean or 3% in one direction. The quasi-harmonic curve ends where its least free energy leaves the volumes in the fit, or at 1,000 K.

#### The quasi-harmonic approximation over volume

At each of these volumes the cell's shape and the atoms were relaxed in the static potential, and the phonons were calculated again. Energies are in meV per atom, the static one being measured from the static minimum.

| Change (%) | Volume (Å³/atom) | Static energy | Static pressure (GPa) | Lowest mode (THz) | Mean (THz) | Phonons' free energy at 0 K | 300 K | 600 K | 900 K | In the fit |
| --- | --- | --- | --- | --- | --- | --- | --- | --- | --- | --- |
| −3.5 | 31.609 | 1.60 | 0.475 | 0.11 | 3.198 | 19.84 | −61.15 | −231.35 | −441.80 | yes |
| −2.0 | 32.100 | 0.50 | 0.251 | 0.10 | 3.170 | 19.67 | −61.99 | −233.02 | −444.29 | yes |
| −1.0 | 32.428 | 0.12 | 0.120 | 0.10 | 3.153 | 19.56 | −62.51 | −234.04 | −445.82 | yes |
| 0.0 | 32.755 | 0.00 | 0.000 | 0.09 | 3.137 | 19.46 | −63.03 | −235.06 | −447.34 | yes |
| 1.0 | 33.083 | 0.11 | −0.110 | 0.09 | 3.122 | 19.37 | −63.51 | −236.00 | −448.75 | yes |
| 2.0 | 33.410 | 0.44 | −0.211 | 0.09 | 3.108 | 19.28 | −63.98 | −236.93 | −450.13 | yes |
| 3.5 | 33.902 | 1.30 | −0.347 | 0.08 | 3.087 | 19.15 | −64.67 | −238.31 | −452.20 | yes |
| 5.0 | 34.393 | 2.55 | −0.465 | 0.08 | 3.068 | 19.03 | −65.35 | −239.63 | −454.18 | yes |
| 7.0 | 35.048 | 4.72 | −0.588 | 0.07 | 3.046 | 18.90 | −66.16 | −241.25 | −456.60 | yes |
| 9.5 | 35.867 | 7.99 | −0.680 | 0.05 | 3.027 | 18.78 | −66.95 | −242.79 | −458.89 | yes |

The static energy is fitted by a third-order Birch–Murnaghan curve, which gives the calculated pressures within 0.03 GPa, and the phonons' free energy by a parabola, which misses it at 300 K by at most 0.054 meV per atom. Their sum F is least at the equilibrium volume. There B = V·∂²F/∂V², α = (∂s/∂V)/B with s the entropy, and Cp = Cv + T·V·B·α².

| T (K) | Volume (Å³/atom) | B (GPa) | α volume (10⁻⁶/K) | The same to first order | Cp (J/(K mol of atoms)) |
| --- | --- | --- | --- | --- | --- |
| 0 | 32.8830 | 11.5 | 0.0 | 0.0 | 0.000 |
| 50 | 32.9224 | 11.4 | 45.5 | 45.9 | 13.175 |
| 75 | 32.9639 | 11.3 | 55.6 | 55.9 | 17.813 |
| 100 | 33.0129 | 11.2 | 60.9 | 61.2 | 20.386 |
| 125 | 33.0640 | 11.1 | 64.0 | 64.2 | 21.870 |
| 150 | 33.1183 | 11.1 | 65.8 | 65.9 | 22.784 |
| 200 | 33.2290 | 10.9 | 67.9 | 67.9 | 23.795 |
| 250 | 33.3429 | 10.7 | 68.9 | 68.8 | 24.320 |
| 300 | 33.4579 | 10.6 | 69.4 | 69.3 | 24.635 |
| 350 | 33.5750 | 10.4 | 69.8 | 69.6 | 24.847 |
| 400 | 33.6921 | 10.2 | 69.9 | 69.8 | 25.001 |
| 450 | 33.8102 | 10.1 | 69.9 | 70.0 | 25.120 |
| 500 | 33.9284 | 10.0 | 69.8 | 70.1 | 25.216 |
| 600 | 34.1658 | 9.7 | 69.4 | 70.2 | 25.366 |
| 700 | 34.4032 | 9.5 | 68.7 | 70.3 | 25.479 |
| 800 | 34.6385 | 9.3 | 67.7 | none | 25.568 |
| 900 | 34.8716 | 9.2 | 66.4 | none | 25.637 |
| 1000 | 35.1015 | 9.1 | 64.9 | none | 25.691 |

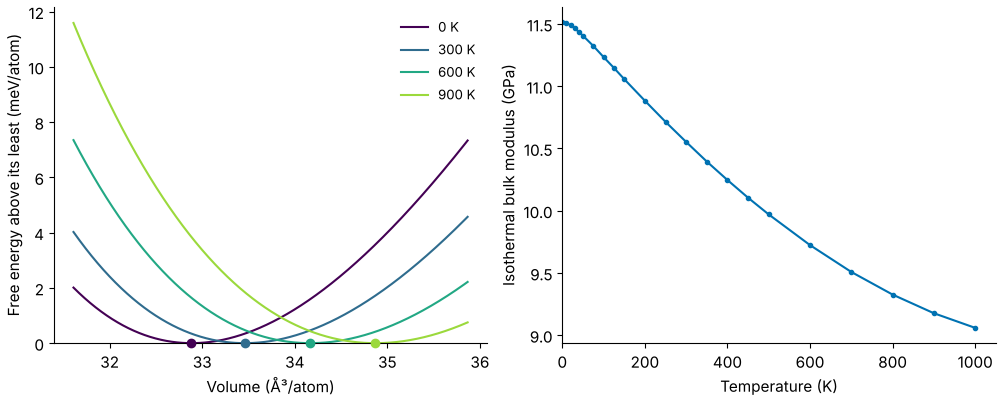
The fitted quasi-harmonic free energy of F2 against volume, each curve measured from its own lowest value, with a dot on each minimum that lies inside the range (left). The bulk modulus is the curvature at the minimum (right).

#### Error bars

The first-order calculation was repeated with a supercell of 108 atoms, a mesh of 8×8×2 and strains of ±1.0%. Its lowest mode is 0.00 THz. At 300 K the two runs give the following.

| Run | α along a (10⁻⁶/K) | along b | along c | α volume | γ = αBV/Cv | Static B (GPa) | Cp (J/(K mol of atoms)) | Entropy (J/(K mol of atoms)) |
| --- | --- | --- | --- | --- | --- | --- | --- | --- |
| Main | 15.21 | 15.12 | 37.36 | 69.31 | 0.64 | 11.45 | 24.73 | 45.85 |
| Repeated | 15.33 | 14.93 | 37.72 | 69.85 | 0.65 | 11.47 | 24.73 | 45.83 |

The fit over volume was repeated without an outer volume.

| Fit | B (GPa) | α volume (10⁻⁶/K) |
| --- | --- | --- |
| All volumes | 10.55 | 69.44 |
| Without the smallest | 10.64 | 69.01 |
| Without the largest | 10.44 | 70.86 |

| Value | Source | Arithmetic | Change |
| --- | --- | --- | --- |
| Volume expansion, first order (10⁻⁶/K) | supercell, mesh and strain | 69.85 − 69.31 | 0.54 |
| Volume expansion, first order (10⁻⁶/K) | the two theories | 69.44 − 69.31 | 0.13 |
| Volume expansion, quasi-harmonic over volume (10⁻⁶/K) | the two theories | 69.31 − 69.44 | −0.13 |
| Volume expansion, quasi-harmonic over volume (10⁻⁶/K) | the fit's range | 70.86 − 69.44 | 1.42 |
| Grüneisen parameter, αBV/Cv | supercell, mesh and strain | 0.65 − 0.64 | 0.01 |
| Grüneisen parameter, αBV/Cv | the two theories | 0.13 × 0.0093, which is BV/Cv in 10⁶ K | 0.00 |
| Cp (J/(K mol of atoms)) | supercell, mesh and strain | 24.73 − 24.73 | 0.00 |
| Cp (J/(K mol of atoms)) | the expansion's bar | 2 × 0.56/69.31 × 0.41, which is Cp − Cv | 0.01 |
| Vibrational entropy (J/(K mol of atoms)) | supercell, mesh and strain | 45.83 − 45.85 | −0.02 |
| Static bulk modulus (GPa) | supercell, mesh and strain | 11.47 − 11.45 | 0.02 |
| Bulk modulus, quasi-harmonic over volume (GPa) | the fit's range | 10.44 − 10.55 | −0.11 |

A value's bar is the root of the sum of the squares of its changes, and at least one in the last place that is printed.

### The polymorph's values

| At 300 K | Value | Error bar | The bar covers |
| --- | --- | --- | --- |
| Volume expansion, first order (10⁻⁶/K) | 69.3 | ±0.6 | supercell, mesh and strain; the two theories |
| Volume expansion, quasi-harmonic over volume (10⁻⁶/K) | 69.4 | ±1.4 | the two theories; the fit's range |
| Grüneisen parameter, αBV/Cv | 0.64 | ±0.01 | supercell, mesh and strain; the two theories |
| Cp (J/(K mol of atoms)) | 24.73 | ±0.01 | supercell, mesh and strain; the expansion's bar |
| Vibrational entropy (J/(K mol of atoms)) | 45.85 | ±0.02 | supercell, mesh and strain |
| Static bulk modulus (GPa) | 11.4 | ±0.1 | supercell, mesh and strain |
| Bulk modulus, quasi-harmonic over volume (GPa) | 10.6 | ±0.1 | the fit's range |
| Cp (J/(g K)) | 0.236 | ±0.001 | supercell, mesh and strain; the expansion's bar |
| Debye temperature of the hot limit, from the mean square frequency (K) | 215 | not calculated | nothing |

The linear expansion of F2 at 300 K, to first order and in 10⁻⁶/K, is:

| Run | Along a | Along b | Along c | Least principal value | Middle | Greatest |
| --- | --- | --- | --- | --- | --- | --- |
| Main | 15.2 | 15.1 | 37.4 | 14.6 | 16.6 | 38.1 |
| Repeated with other settings | 15.3 | 14.9 | 37.7 | 14.4 | 16.9 | 38.6 |

As a test, six supercells were drawn from the harmonic phonons' own distribution of displacements, with zero-point motion. This is the rms force that the harmonic constants miss in them, as a share of the whole, at the first of 100, 300 and 600 K where it passes 40%. A large share need not shift an element's mean frequency much.

| T (K) | All atoms of F2 | Fe | Ni | Zn | I |
| --- | --- | --- | --- | --- | --- |
| 600 | 43% | 44% | 50% | 40% | 42% |

No bar covers anharmonicity beyond the quasi-harmonic level or the functional's error. The potential has no spins, so magnetic order, its heat capacity and its coupling to the lattice are left out. In F2 43% of the rms force at 600 K isn't harmonic, so its values at that temperature and above are rough. No separate long-range electric term is added to the phonons, so the splitting of longitudinal from transverse optical modes is missing at Γ and rough near it. Values above room temperature assume that the phase survives.

## Thermal conductivity of the lattice of polymorph F2

The phonons here are calculated in the learned interatomic potential that was used for the structure search.

Phonons carry heat in two ways. Each mode travels as a particle until it is scattered, which gives κ = Σ c·v·v·τ/V from its heat capacity c, group velocity v and lifetime τ. Where branches lie closer together than their widths, heat also passes between them like a wave. That second part, the coherence, comes from the terms of the Green–Kubo formula that join two different branches at one wave vector, each weighted by a Lorentzian of their difference in frequency with the sum of their widths. It is negligible in simple crystals, but its share grows with temperature, and it can dominate in large or soft cells. Both need the modes' widths, and so the cubic part of the energy.

Polymorph F2 is an ensemble of orderings, and the values are those of ordering F2-18 (P1, 36 atoms) alone. It stands for 80% of the weight at 300 K, which is its own and that of any other orderings that weren't calculated and are assigned to it. It is periodic, so disorder among the sites isn't included.

### Polymorph F2

The structure (36 atoms in the primitive cell) is at rest in the potential, and its harmonic constants come from a supercell of 252 atoms.

#### How anharmonic it is

Six supercells were drawn at each temperature from the harmonic phonons' own distribution of displacements, with zero-point motion and without modes under 0.3 THz. The measure is the rms of the force that the harmonic constants miss, over the rms of the whole force. Perturbation theory is taken here to be rough where that passes 0.4.

| T (K) | All atoms | Fe | Ni | Zn | I |
| --- | --- | --- | --- | --- | --- |
| 100 | 0.204 | 0.240 | 0.215 | 0.197 | 0.197 |
| 300 | 0.310 | 0.329 | 0.345 | 0.293 | 0.301 |
| 600 | 0.433 | 0.439 | 0.503 | 0.397 | 0.420 |

#### Third-order force constants

Each atom of the primitive cell was moved by ±0.03 Å along each axis, together with each atom within 6.69 Å of it, in a supercell of 144 atoms. That took 47,664 supercells. From the force F on a third atom, Φ = −[F(+,+) − F(+,−) − F(−,+) + F(−,−)]/(4h²), where h is the step. The constants were kept for the 23,844 ordered sets of three atoms, the first in the primitive cell, that all lie within that range of one another. They should not depend on the order of the three, and averaging over the orders changed them by 0.67%. They should also sum to zero over any one atom, since moving the whole crystal costs nothing. The cut-off breaks that rule slightly, and restoring it changed them by 0.83%.

#### Widths

A mode decays into two others, or merges with one, at a rate given by the golden rule, and its width is that rate over 2π. The sum runs over a mesh of 128 wave vectors, of which 68 are distinct, with tetrahedra for the conservation of energy. Natural isotopes add a width that doesn't depend on temperature. Widths here are full widths in THz, and a lifetime is τ = 1/(2π × width). These are the optical modes at Γ. The rule fails for a mode that is wider than its frequency, and overstates the isotopes' width in a flat branch. No separate long-range electric term is added to the phonons, so the splitting of longitudinal from transverse optical modes is missing at Γ and rough near it.

| Mode | THz | Width at 100 K | 300 K | 600 K | From isotopes | Lifetime at 300 K (ps) |
| --- | --- | --- | --- | --- | --- | --- |
| 4 | 0.33 | 0.0026 | 0.0081 | 0.0162 | 0.0000 | 19.7 |
| 5 | 0.41 | 0.0022 | 0.0066 | 0.0133 | 0.0000 | 23.9 |
| 6 | 0.43 | 0.0025 | 0.0079 | 0.0159 | 0.0000 | 20.2 |
| 7 | 0.44 | 0.0014 | 0.0045 | 0.0090 | 0.0000 | 35.6 |
| 8 | 0.73 | 0.0051 | 0.0158 | 0.0318 | 0.0000 | 10.0 |
| 9 | 0.76 | 0.0026 | 0.0083 | 0.0167 | 0.0000 | 19.1 |
| 10 | 0.91 | 0.0035 | 0.0123 | 0.0252 | 0.0000 | 12.9 |
| 11 | 1.09 | 0.0041 | 0.0137 | 0.0277 | 0.0000 | 11.6 |
| 12 | 1.23 | 0.0077 | 0.0241 | 0.0483 | 0.0001 | 6.60 |
| 13 | 1.28 | 0.0044 | 0.0141 | 0.0284 | 0.0001 | 11.3 |
| 14 | 1.30 | 0.0082 | 0.0258 | 0.0519 | 0.0000 | 6.16 |
| 15 | 1.33 | 0.0076 | 0.0237 | 0.0476 | 0.0000 | 6.71 |
| 16 | 1.34 | 0.0082 | 0.0289 | 0.0588 | 0.0001 | 5.50 |
| 17 | 1.35 | 0.0018 | 0.0057 | 0.0115 | 0.0002 | 27.0 |
| 18 | 1.35 | 0.0021 | 0.0071 | 0.0143 | 0.0002 | 22.1 |
| 19 | 1.77 | 0.0044 | 0.0144 | 0.0291 | 0.0001 | 10.9 |
| 20 | 1.78 | 0.0044 | 0.0142 | 0.0287 | 0.0001 | 11.1 |
| 21 | 1.87 | 0.0061 | 0.0196 | 0.0396 | 0.0001 | 8.06 |
| 22 | 1.89 | 0.0062 | 0.0196 | 0.0395 | 0.0001 | 8.06 |
| 23 | 1.90 | 0.0056 | 0.0188 | 0.0381 | 0.0000 | 8.43 |
| 24 | 1.91 | 0.0062 | 0.0204 | 0.0412 | 0.0001 | 7.76 |
| 25 | 1.97 | 0.0152 | 0.0534 | 0.1085 | 0.0000 | 2.98 |
| 26 | 1.98 | 0.0100 | 0.0344 | 0.0697 | 0.0001 | 4.61 |
| 27 | 2.02 | 0.0079 | 0.0271 | 0.0548 | 0.0000 | 5.88 |
| 28 | 2.03 | 0.0126 | 0.0419 | 0.0847 | 0.0001 | 3.79 |
| 29 | 2.04 | 0.0097 | 0.0313 | 0.0632 | 0.0001 | 5.06 |
| 30 | 2.06 | 0.0140 | 0.0477 | 0.0966 | 0.0000 | 3.34 |
| 31 | 2.08 | 0.0108 | 0.0367 | 0.0743 | 0.0000 | 4.34 |
| 32 | 2.09 | 0.0134 | 0.0454 | 0.0918 | 0.0000 | 3.51 |
| 33 | 2.10 | 0.0128 | 0.0436 | 0.0883 | 0.0000 | 3.65 |
| 34 | 2.11 | 0.0152 | 0.0514 | 0.1042 | 0.0000 | 3.09 |
| 35 | 2.13 | 0.0133 | 0.0453 | 0.0918 | 0.0000 | 3.51 |
| 36 | 2.13 | 0.0147 | 0.0502 | 0.1016 | 0.0000 | 3.17 |
| 37 | 2.14 | 0.0130 | 0.0441 | 0.0893 | 0.0000 | 3.61 |
| 38 | 2.15 | 0.0091 | 0.0305 | 0.0618 | 0.0001 | 5.20 |
| 39 | 2.15 | 0.0108 | 0.0363 | 0.0735 | 0.0000 | 4.38 |
| 40 | 2.18 | 0.0104 | 0.0349 | 0.0705 | 0.0000 | 4.56 |
| 41 | 2.18 | 0.0068 | 0.0232 | 0.0470 | 0.0000 | 6.85 |
| 42 | 2.20 | 0.0068 | 0.0232 | 0.0471 | 0.0000 | 6.85 |
| 43 | 2.21 | 0.0108 | 0.0377 | 0.0766 | 0.0000 | 4.22 |
| 44 | 2.22 | 0.0133 | 0.0447 | 0.0904 | 0.0000 | 3.56 |
| 45 | 2.26 | 0.0151 | 0.0509 | 0.1030 | 0.0000 | 3.13 |
| 46 | 2.28 | 0.0127 | 0.0392 | 0.0787 | 0.0002 | 4.04 |
| 47 | 2.38 | 0.0096 | 0.0323 | 0.0653 | 0.0000 | 4.93 |
| 48 | 2.44 | 0.0122 | 0.0407 | 0.0824 | 0.0000 | 3.91 |
| 49 | 2.51 | 0.0146 | 0.0478 | 0.0965 | 0.0000 | 3.33 |
| 50 | 2.53 | 0.0197 | 0.0626 | 0.1259 | 0.0000 | 2.54 |
| 51 | 2.54 | 0.0296 | 0.0886 | 0.1772 | 0.0001 | 1.79 |
| 52 | 2.55 | 0.0255 | 0.0775 | 0.1552 | 0.0000 | 2.05 |
| 53 | 2.57 | 0.0133 | 0.0431 | 0.0869 | 0.0000 | 3.69 |
| 54 | 2.61 | 0.0151 | 0.0495 | 0.0998 | 0.0000 | 3.22 |
| 55 | 2.83 | 0.0243 | 0.0843 | 0.1710 | 0.0000 | 1.89 |
| 56 | 2.88 | 0.0122 | 0.0417 | 0.0844 | 0.0002 | 3.80 |
| 57 | 2.89 | 0.0240 | 0.0833 | 0.1690 | 0.0001 | 1.91 |
| 58 | 3.12 | 0.0115 | 0.0375 | 0.0756 | 0.0016 | 4.08 |
| 59 | 3.17 | 0.0110 | 0.0352 | 0.0709 | 0.0000 | 4.52 |
| 60 | 3.21 | 0.0070 | 0.0225 | 0.0453 | 0.0001 | 7.04 |
| 61 | 3.48 | 0.0168 | 0.0489 | 0.0976 | 0.0000 | 3.25 |
| 62 | 3.53 | 0.0234 | 0.0677 | 0.1349 | 0.0000 | 2.35 |
| 63 | 3.54 | 0.0225 | 0.0661 | 0.1320 | 0.0000 | 2.41 |
| 64 | 3.56 | 0.0288 | 0.0834 | 0.1663 | 0.0000 | 1.91 |
| 65 | 3.57 | 0.0257 | 0.0743 | 0.1480 | 0.0000 | 2.14 |
| 66 | 3.61 | 0.0251 | 0.0730 | 0.1457 | 0.0000 | 2.18 |
| 67 | 3.65 | 0.0203 | 0.0589 | 0.1174 | 0.0000 | 2.70 |
| 68 | 3.67 | 0.0337 | 0.0979 | 0.1952 | 0.0000 | 1.63 |
| 69 | 3.75 | 0.0204 | 0.0586 | 0.1167 | 0.0000 | 2.72 |
| 70 | 3.93 | 0.0446 | 0.1337 | 0.2675 | 0.0043 | 1.15 |
| 71 | 3.99 | 0.0194 | 0.0581 | 0.1162 | 0.0000 | 2.74 |
| 72 | 4.01 | 0.0389 | 0.1161 | 0.2322 | 0.0394 | 1.02 |
| 73 | 4.01 | 0.0330 | 0.1013 | 0.2031 | 0.0001 | 1.57 |
| 74 | 4.01 | 0.0329 | 0.0997 | 0.1998 | 0.0000 | 1.60 |
| 75 | 4.06 | 0.0477 | 0.1438 | 0.2879 | 0.0003 | 1.10 |
| 76 | 4.12 | 0.0310 | 0.0926 | 0.1852 | 0.0225 | 1.38 |
| 77 | 4.12 | 0.0386 | 0.1167 | 0.2338 | 0.0190 | 1.17 |
| 78 | 4.13 | 0.0431 | 0.1288 | 0.2576 | 0.0051 | 1.19 |
| 79 | 4.20 | 0.0390 | 0.1162 | 0.2324 | 0.0087 | 1.27 |
| 80 | 4.26 | 0.0332 | 0.1006 | 0.2015 | 0.0011 | 1.57 |
| 81 | 4.30 | 0.0333 | 0.0985 | 0.1968 | 0.0279 | 1.26 |
| 82 | 4.31 | 0.0249 | 0.0738 | 0.1476 | 0.1252 | 0.800 |
| 83 | 4.32 | 0.0402 | 0.1178 | 0.2350 | 0.0160 | 1.19 |
| 84 | 4.33 | 0.0234 | 0.0692 | 0.1383 | 0.0120 | 1.96 |
| 85 | 4.35 | 0.0455 | 0.1346 | 0.2689 | 0.0016 | 1.17 |
| 86 | 4.39 | 0.0399 | 0.1173 | 0.2343 | 0.0019 | 1.33 |
| 87 | 4.41 | 0.0285 | 0.0843 | 0.1684 | 0.0049 | 1.78 |
| 88 | 4.44 | 0.0231 | 0.0687 | 0.1373 | 0.0088 | 2.05 |
| 89 | 4.75 | 0.0396 | 0.1261 | 0.2538 | 0.0047 | 1.22 |
| 90 | 4.80 | 0.0411 | 0.1311 | 0.2640 | 0.0058 | 1.16 |
| 91 | 5.25 | 0.0540 | 0.1503 | 0.2984 | 0.0070 | 1.01 |
| 92 | 5.27 | 0.0154 | 0.0453 | 0.0904 | 0.0209 | 2.41 |
| 93 | 5.29 | 0.0149 | 0.0437 | 0.0871 | 0.0279 | 2.23 |
| 94 | 5.35 | 0.0772 | 0.2135 | 0.4235 | 0.0037 | 0.733 |
| 95 | 5.35 | 0.0370 | 0.1044 | 0.2077 | 0.0108 | 1.38 |
| 96 | 5.39 | 0.0800 | 0.2207 | 0.4375 | 0.0038 | 0.709 |
| 97 | 5.44 | 0.0747 | 0.2058 | 0.4080 | 0.0160 | 0.718 |
| 98 | 5.46 | 0.0592 | 0.1633 | 0.3238 | 0.0140 | 0.898 |
| 99 | 5.48 | 0.0919 | 0.2527 | 0.5009 | 0.0014 | 0.626 |
| 100 | 5.50 | 0.0500 | 0.1379 | 0.2734 | 0.0268 | 0.966 |
| 101 | 5.50 | 0.0180 | 0.0497 | 0.0987 | 0.0813 | 1.21 |
| 102 | 5.56 | 0.0667 | 0.1837 | 0.3642 | 0.0009 | 0.862 |
| 103 | 5.71 | 0.0589 | 0.1610 | 0.3189 | 0.0147 | 0.906 |
| 104 | 5.78 | 0.0854 | 0.2328 | 0.4609 | 0.0009 | 0.681 |
| 105 | 5.91 | 0.0225 | 0.0621 | 0.1231 | 0.0134 | 2.11 |
| 106 | 5.95 | 0.0158 | 0.0437 | 0.0867 | 0.0544 | 1.62 |
| 107 | 5.98 | 0.0152 | 0.0423 | 0.0839 | 0.0610 | 1.54 |
| 108 | 6.41 | 0.0414 | 0.1123 | 0.2223 | 0.0000 | 1.42 |

Over the whole mesh at 300 K, with the branches numbered by frequency and the means weighted by heat capacity:

| Branch | Mean THz | Heat capacity (kJ/(m³ K)) | Mean speed (km/s) | Mean width (THz) | Particle conductivity (mW/(m K)) |
| --- | --- | --- | --- | --- | --- |
| 1 | 0.61 | 11.6 | 0.971 | 0.0093 | 98.0 |
| 2 | 0.70 | 11.6 | 1.067 | 0.0116 | 92.6 |
| 3 | 0.78 | 11.6 | 1.042 | 0.0128 | 69.4 |
| 4 | 0.85 | 11.7 | 0.955 | 0.0137 | 59.2 |
| 5 | 0.92 | 11.7 | 1.096 | 0.0172 | 63.8 |
| 6 | 0.97 | 11.7 | 0.979 | 0.0188 | 57.5 |
| 7 | 1.04 | 11.7 | 0.971 | 0.0199 | 63.6 |
| 8 | 1.10 | 11.7 | 0.825 | 0.0203 | 45.8 |
| 9 | 1.15 | 11.7 | 0.980 | 0.0225 | 42.4 |
| 10 | 1.21 | 11.7 | 0.808 | 0.0188 | 35.2 |
| 11 | 1.27 | 11.7 | 0.817 | 0.0189 | 35.4 |
| 12 | 1.31 | 11.7 | 0.615 | 0.0195 | 22.4 |
| 13 | 1.34 | 11.7 | 0.620 | 0.0176 | 22.6 |
| 14 | 1.38 | 11.7 | 0.522 | 0.0186 | 15.2 |
| 15 | 1.43 | 11.7 | 0.696 | 0.0183 | 27.8 |
| 16 | 1.46 | 11.7 | 0.727 | 0.0195 | 29.6 |
| 17 | 1.51 | 11.7 | 0.872 | 0.0160 | 48.5 |
| 18 | 1.54 | 11.6 | 0.855 | 0.0197 | 31.7 |
| 19 | 1.63 | 11.6 | 0.742 | 0.0193 | 23.2 |
| 20 | 1.68 | 11.6 | 0.905 | 0.0204 | 34.6 |
| 21 | 1.73 | 11.6 | 0.943 | 0.0219 | 34.9 |
| 22 | 1.76 | 11.6 | 0.720 | 0.0217 | 17.9 |
| 23 | 1.81 | 11.6 | 0.776 | 0.0241 | 23.9 |
| 24 | 1.84 | 11.6 | 0.541 | 0.0231 | 12.7 |
| 25 | 1.87 | 11.6 | 0.656 | 0.0268 | 15.2 |
| 26 | 1.91 | 11.6 | 0.526 | 0.0246 | 12.0 |
| 27 | 1.94 | 11.6 | 0.485 | 0.0248 | 9.4 |
| 28 | 1.96 | 11.6 | 0.431 | 0.0255 | 8.0 |
| 29 | 1.99 | 11.6 | 0.581 | 0.0269 | 11.9 |
| 30 | 2.02 | 11.6 | 0.462 | 0.0267 | 7.2 |
| 31 | 2.06 | 11.6 | 0.555 | 0.0299 | 8.8 |
| 32 | 2.10 | 11.6 | 0.567 | 0.0306 | 9.4 |
| 33 | 2.14 | 11.6 | 0.468 | 0.0335 | 6.8 |
| 34 | 2.18 | 11.6 | 0.455 | 0.0378 | 5.4 |
| 35 | 2.22 | 11.6 | 0.448 | 0.0402 | 4.7 |
| 36 | 2.24 | 11.6 | 0.394 | 0.0417 | 3.0 |
| 37 | 2.26 | 11.6 | 0.318 | 0.0432 | 1.8 |
| 38 | 2.27 | 11.6 | 0.291 | 0.0414 | 1.8 |
| 39 | 2.30 | 11.6 | 0.360 | 0.0434 | 2.2 |
| 40 | 2.32 | 11.6 | 0.353 | 0.0420 | 2.5 |
| 41 | 2.34 | 11.6 | 0.390 | 0.0393 | 3.4 |
| 42 | 2.36 | 11.6 | 0.343 | 0.0412 | 2.2 |
| 43 | 2.39 | 11.6 | 0.390 | 0.0415 | 3.3 |
| 44 | 2.41 | 11.6 | 0.404 | 0.0435 | 3.3 |
| 45 | 2.44 | 11.6 | 0.314 | 0.0445 | 3.5 |
| 46 | 2.46 | 11.6 | 0.332 | 0.0485 | 2.3 |
| 47 | 2.50 | 11.6 | 0.197 | 0.0485 | 0.8 |
| 48 | 2.53 | 11.6 | 0.340 | 0.0452 | 2.4 |
| 49 | 2.56 | 11.5 | 0.333 | 0.0471 | 1.9 |
| 50 | 2.59 | 11.5 | 0.377 | 0.0476 | 3.3 |
| 51 | 2.65 | 11.5 | 0.603 | 0.0480 | 7.7 |
| 52 | 2.69 | 11.5 | 0.479 | 0.0467 | 5.7 |
| 53 | 2.72 | 11.5 | 0.583 | 0.0428 | 8.1 |
| 54 | 2.78 | 11.5 | 0.509 | 0.0468 | 6.3 |
| 55 | 2.89 | 11.5 | 0.308 | 0.0570 | 2.0 |
| 56 | 2.93 | 11.5 | 0.252 | 0.0561 | 1.0 |
| 57 | 2.99 | 11.5 | 0.396 | 0.0500 | 2.4 |
| 58 | 3.05 | 11.5 | 0.292 | 0.0419 | 1.8 |
| 59 | 3.08 | 11.5 | 0.318 | 0.0363 | 2.4 |
| 60 | 3.16 | 11.5 | 0.281 | 0.0390 | 1.7 |
| 61 | 3.38 | 11.4 | 0.172 | 0.0505 | 0.5 |
| 62 | 3.41 | 11.4 | 0.211 | 0.0642 | 0.5 |
| 63 | 3.43 | 11.4 | 0.232 | 0.0737 | 0.5 |
| 64 | 3.44 | 11.4 | 0.241 | 0.0704 | 0.6 |
| 65 | 3.47 | 11.4 | 0.210 | 0.0683 | 0.5 |
| 66 | 3.49 | 11.4 | 0.208 | 0.0663 | 0.5 |
| 67 | 3.54 | 11.4 | 0.216 | 0.0576 | 0.6 |
| 68 | 3.57 | 11.4 | 0.200 | 0.0584 | 0.5 |
| 69 | 3.64 | 11.4 | 0.308 | 0.0673 | 1.0 |
| 70 | 3.77 | 11.4 | 0.528 | 0.0910 | 2.1 |
| 71 | 3.87 | 11.3 | 0.335 | 0.0702 | 1.1 |
| 72 | 3.94 | 11.3 | 0.221 | 0.1179 | 0.4 |
| 73 | 4.00 | 11.3 | 0.196 | 0.1433 | 0.3 |
| 74 | 4.06 | 11.3 | 0.239 | 0.1131 | 0.4 |
| 75 | 4.11 | 11.3 | 0.187 | 0.1342 | 0.2 |
| 76 | 4.15 | 11.3 | 0.160 | 0.1263 | 0.2 |
| 77 | 4.16 | 11.3 | 0.195 | 0.1238 | 0.3 |
| 78 | 4.19 | 11.3 | 0.200 | 0.1239 | 0.3 |
| 79 | 4.26 | 11.3 | 0.214 | 0.1320 | 0.3 |
| 80 | 4.30 | 11.3 | 0.139 | 0.1227 | 0.1 |
| 81 | 4.34 | 11.2 | 0.363 | 0.1326 | 0.9 |
| 82 | 4.37 | 11.2 | 0.392 | 0.1185 | 1.2 |
| 83 | 4.43 | 11.2 | 0.461 | 0.1089 | 1.6 |
| 84 | 4.45 | 11.2 | 0.519 | 0.1099 | 2.0 |
| 85 | 4.51 | 11.2 | 0.501 | 0.1127 | 1.6 |
| 86 | 4.54 | 11.2 | 0.509 | 0.1293 | 1.4 |
| 87 | 4.68 | 11.2 | 0.726 | 0.1244 | 3.3 |
| 88 | 4.74 | 11.2 | 0.870 | 0.1389 | 4.4 |
| 89 | 4.87 | 11.1 | 0.559 | 0.1358 | 1.8 |
| 90 | 4.93 | 11.1 | 0.638 | 0.1350 | 2.7 |
| 91 | 5.03 | 11.1 | 0.606 | 0.1693 | 1.5 |
| 92 | 5.08 | 11.1 | 0.622 | 0.1799 | 1.6 |
| 93 | 5.12 | 11.1 | 0.528 | 0.1759 | 1.2 |
| 94 | 5.16 | 11.1 | 0.463 | 0.1829 | 0.9 |
| 95 | 5.19 | 11.1 | 0.526 | 0.2020 | 1.0 |
| 96 | 5.23 | 11.0 | 0.358 | 0.1916 | 0.6 |
| 97 | 5.27 | 11.0 | 0.359 | 0.1823 | 0.6 |
| 98 | 5.32 | 11.0 | 0.299 | 0.1354 | 0.6 |
| 99 | 5.35 | 11.0 | 0.294 | 0.1426 | 0.6 |
| 100 | 5.41 | 11.0 | 0.256 | 0.1966 | 0.3 |
| 101 | 5.48 | 11.0 | 0.261 | 0.1206 | 0.6 |
| 102 | 5.51 | 11.0 | 0.213 | 0.1053 | 0.3 |
| 103 | 5.63 | 10.9 | 0.372 | 0.1083 | 1.1 |
| 104 | 5.68 | 10.9 | 0.280 | 0.0941 | 0.6 |
| 105 | 5.84 | 10.9 | 0.332 | 0.0530 | 1.5 |
| 106 | 5.95 | 10.9 | 0.245 | 0.0965 | 0.5 |
| 107 | 6.04 | 10.8 | 0.411 | 0.1060 | 1.3 |
| 108 | 6.23 | 10.8 | 0.492 | 0.1246 | 1.4 |

The heat capacity comes to 1.23 MJ/(m³ K), and the last column to 1.23 W/(m K). The mean mode moves at 0.48 km/s and has a width of 0.069 THz, against a mean spacing between branches of 6.41/108 = 0.059 THz. Weighted by the particle conductivity, the median speed is 1.29 km/s, the median lifetime 9.2 ps and the median mean free path 13 nm.

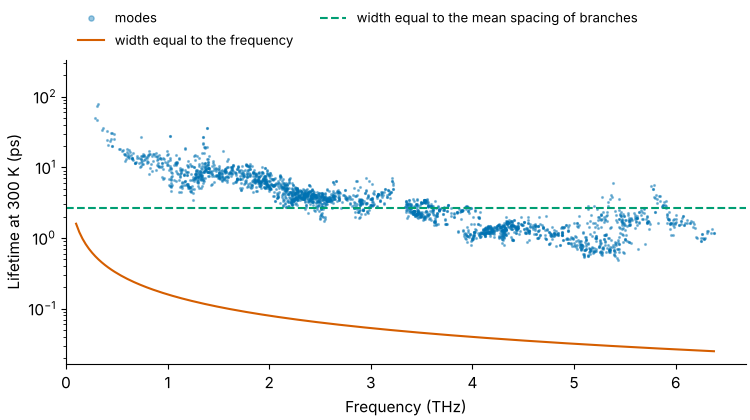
The lifetimes at 300 K of 2,500 modes of F2, picked at random from the mesh's distinct wave vectors. Modes below the dashed line overlap their neighbours, as do some above it where branches crowd. Below the solid line a mode would hardly oscillate, and none of those drawn lies there.

#### The conductivity

Conductivities are in W/(m K). x, y and z are the Cartesian axes in which the conventional cell's unit vectors are a = (−0.489, −0.872, 0.000), b = (−1.000, 0.000, 0.000), c = (−0.128, 0.034, −0.991).

| T (K) | xx | yy | zz | yz | xz | xy | Mean as particles | Mean between branches | Mean in total | Width ÷ frequency, capped at 100%, mean by heat capacity |
| --- | --- | --- | --- | --- | --- | --- | --- | --- | --- | --- |
| 50 | 13.125 | 14.646 | 0.376 | 0.000 | −0.013 | −1.614 | 9.270 | 0.113 | 9.382 | 0.2% |
| 100 | 5.758 | 6.472 | 0.167 | 0.000 | −0.004 | −0.769 | 3.925 | 0.207 | 4.132 | 0.6% |
| 150 | 3.833 | 4.315 | 0.117 | 0.000 | −0.002 | −0.516 | 2.518 | 0.237 | 2.755 | 0.9% |
| 200 | 2.932 | 3.301 | 0.096 | 0.000 | −0.002 | −0.393 | 1.863 | 0.246 | 2.110 | 1.3% |
| 300 | 2.052 | 2.306 | 0.078 | 0.000 | −0.001 | −0.268 | 1.231 | 0.247 | 1.479 | 1.9% |
| 400 | 1.611 | 1.805 | 0.071 | 0.000 | −0.001 | −0.203 | 0.921 | 0.242 | 1.163 | 2.6% |
| 500 | 1.343 | 1.500 | 0.069 | 0.000 | −0.001 | −0.164 | 0.736 | 0.235 | 0.971 | 3.2% |
| 600 | 1.162 | 1.294 | 0.068 | 0.000 | −0.001 | −0.136 | 0.613 | 0.228 | 0.841 | 3.9% |
| 750 | 0.978 | 1.083 | 0.068 | 0.000 | −0.001 | −0.109 | 0.490 | 0.219 | 0.710 | 4.8% |
| 900 | 0.853 | 0.939 | 0.069 | 0.000 | −0.001 | −0.090 | 0.409 | 0.212 | 0.621 | 5.8% |

At 300 K the principal values are 0.0780, 1.88 and 2.48, and the terms between branches give 17% of the mean. From 300 to 600 K the mean goes as T to the power −0.81, where particles with a classical heat capacity would give −1. The value at 50 K hangs on few modes, and is the least sure.

With the heat capacity C, the mean conductivity gives the diffusivity κ/C, which sets how fast a change of temperature spreads, and the effusivity √(κC), which sets how much heat a surface takes up.

| T (K) | κ (W/(m K)) | C (MJ/(m³ K)) | Diffusivity (mm²/s) | Effusivity (W √s/(m² K)) |
| --- | --- | --- | --- | --- |
| 100 | 4.13 | 1.03 | 4.02 | 2060 |
| 300 | 1.48 | 1.23 | 1.20 | 1350 |
| 600 | 0.841 | 1.26 | 0.670 | 1030 |

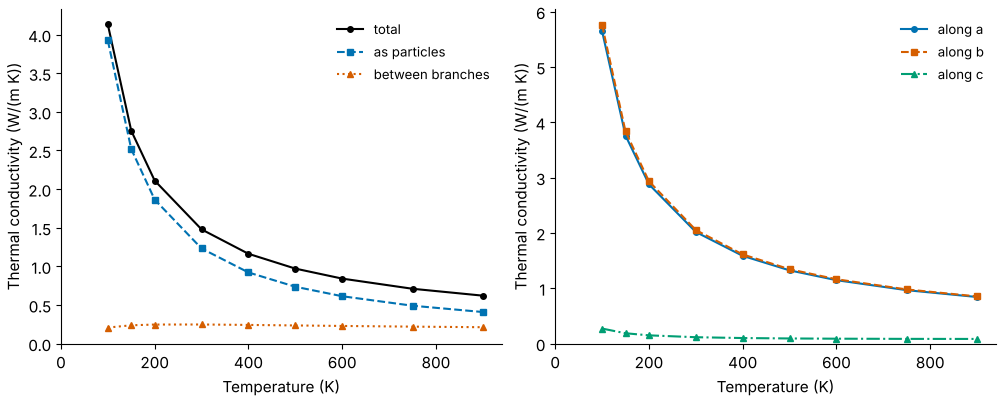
The lattice's thermal conductivity of F2, from the first run (on a mesh, with Lorentzian lines), as the mean over directions with its two parts (left), and in total along the conventional cell's axes (right).

#### Which phonons carry it

| Frequency (THz) | Particle conductivity at 300 K (mW/(m K)) |
| --- | --- |
| 0.00 to 0.32 | 37.0 |
| 0.32 to 0.64 | 194.3 |
| 0.64 to 0.96 | 231.0 |
| 0.96 to 1.28 | 198.7 |
| 1.28 to 1.60 | 204.6 |
| 1.60 to 1.92 | 172.4 |
| 1.92 to 2.25 | 72.1 |
| 2.25 to 2.57 | 29.6 |
| 2.57 to 2.89 | 32.9 |
| 2.89 to 3.21 | 10.6 |
| 3.21 to 3.53 | 3.1 |
| 3.53 to 3.85 | 4.3 |
| 3.85 to 4.17 | 2.7 |
| 4.17 to 4.49 | 6.1 |
| 4.49 to 4.81 | 11.1 |
| 4.81 to 5.13 | 8.5 |
| 5.13 to 5.45 | 4.9 |
| 5.45 to 5.77 | 2.7 |
| 5.77 to 6.09 | 3.2 |
| 6.09 to 6.42 | 1.4 |

| Mean free path up to (nm) | Share of the particle conductivity |
| --- | --- |
| 0.48 | 0.5% |
| 0.96 | 2.4% |
| 1.9 | 6.0% |
| 3.9 | 11.7% |
| 7.7 | 27.0% |
| 15 | 56.4% |
| 31 | 84.0% |
| 62 | 95.4% |

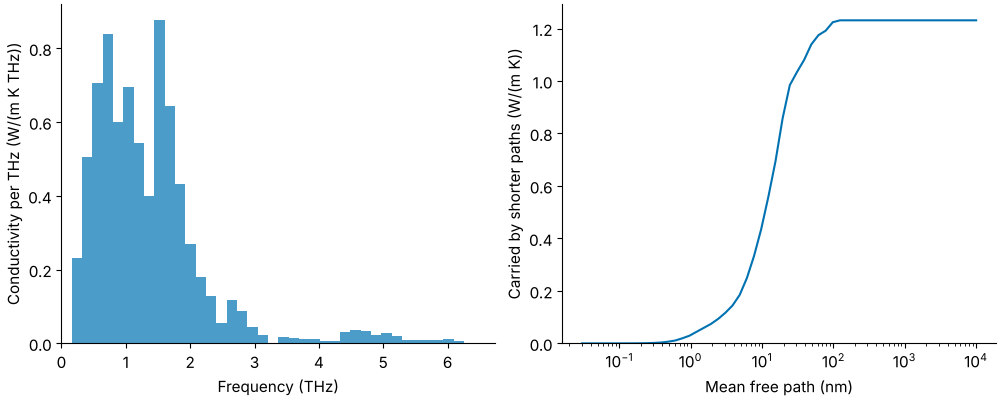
Which phonons of F2 carry the particle part of the conductivity at 300 K, by frequency (left) and accumulated over mean free path (right). Half of it comes from under 1.2 THz, and half from paths shorter than 13 nm.

Walls a distance L apart add a rate of about v/L to each mode. This is the mean conductivity with them, taking the terms between branches as unchanged, beside that of an isotopically pure crystal.

| T (K) | Large crystal | L = 10 nm | L = 30 nm | L = 100 nm | L = 1,000 nm | No isotopes |
| --- | --- | --- | --- | --- | --- | --- |
| 100 | 4.13 | 1.08 | 1.85 | 2.83 | 3.90 | 4.17 |
| 300 | 1.48 | 0.805 | 1.08 | 1.30 | 1.46 | 1.48 |
| 600 | 0.841 | 0.597 | 0.716 | 0.793 | 0.836 | 0.843 |

#### Convergence

At 300 K, as means over directions in W/(m K):

| Run | Wave vectors | Range of the constants (Å) | As particles | Between branches | Total |
| --- | --- | --- | --- | --- | --- |
| Main | 128 | 6.69 | 1.231 | 0.247 | 1.479 |
| Coarser mesh | 50 | 6.69 | 1.124 | 0.254 | 1.377 |
| Coarser mesh and shorter range | 50 | 5.47 | 1.043 | 0.253 | 1.296 |

The conductivity of F2 by mesh, at 300 K in W/(m K):

| Run | Wave vectors | Of those, on the line through Γ along the cell's longest repeat | Along that repeat | Along a | Along b | Along c | Mean | Largest share of the particle part in one mode and its images |
| --- | --- | --- | --- | --- | --- | --- | --- | --- |
| Main | 128 | 2 | 0.0780 | 2.02 | 2.05 | 0.115 | 1.48 | 1% |
| Second run | 192 | 3 | 0.171 | 2.01 | 2.04 | 0.208 | 1.50 | 1% |

The runs' differences give an error bar on the mean at 300 K. Where the finer mesh gives more, what a mesh misses is taken to go as its spacing.

| Source | Arithmetic | Change (W/(m K)) |
| --- | --- | --- |
| Mesh, carried on to an endless one | (1.479 − 1.377)/(∛(128/50) − 1) | 0.277 |
| Range of the constants | 1.296 − 1.377 | −0.081 |

The root of the sum of their squares is 0.289 W/(m K).

A finite mesh misses the longest sound waves, and relaxation times treat collisions that keep the crystal momentum as if they resisted the flow. Both tend to make the value too low, and leaving out four-phonon scattering and defects makes it too high.

### The polymorph's values

At 300 K the mean is 1.5 ± 0.3 W/(m K). That bar is the mean's alone, and covers the mesh and the range of the third-order constants, but those constants weren't tested against DFT for F2. It doesn't cover the harmonic supercell's size, four-phonon scattering, the shift of frequencies with temperature or defects, which may matter more.

At 300 K F2 conducts 2.02, 2.05 and 0.115 W/(m K) along its conventional axes a, b and c. Half of its particle part comes from mean free paths under 13 nm, and grains of 30 nm would bring the mean down to 1.08 W/(m K).

The main mesh of F2 misses the sound waves that run straight along the cell's longest repeat. It gives 0.0780 W/(m K) that way at 300 K, against 0.171 on 192 wave vectors, which include them, and the mean goes from 1.48 to 1.50. A mesh that is fine along that line and coarse across it can overstate those waves instead. The bar doesn't cover this, and the anisotropy and the course with temperature in that direction are no surer than these differences. The formula for the coherence counts beating within one layer, chain or molecular unit as flow, even where no force joins that unit to the next. So it can overstate the conductivity across weak bonds, and with it the mean, which the bar doesn't cover. The cell of F2 nearly repeats one of 18 atoms. In such a cell this method tends to give too low a conductivity and too high a share from coherence, which the bar doesn't cover. The potential has no spins, so magnetic order, its heat capacity and its coupling to the lattice are left out. In F2 43% of the rms force at 600 K isn't harmonic, so its values at that temperature and above are rough. No separate long-range electric term is added to the phonons, so the splitting of longitudinal from transverse optical modes is missing at Γ and rough near it. The values are for a perfect crystal, and assume that the phase survives at each temperature.

Further known sources of error: the mesh of k-points or wave vectors.

## Inelastic neutron scattering of polymorph F2

The phonons here are calculated in the learned interatomic potential that was used for the structure search.

A neutron that creates a phonon loses that phonon's energy, so the scattering at each momentum transfer Q maps the spectrum. For one mode of angular frequency ω and eigenvector e, the strength is |Σ b·exp(−Q·U·Q/2)·(Q·e)/√m|²·(n + 1)·ħ/(2ω). Σ runs over the primitive cell's N atoms, b is the natural element's coherent scattering length in pymatgen's table, U the atom's mean square displacement, m its mass and n the mode's occupation. The dynamical matrix is taken at Q with the atoms' positions in its phases, so e already holds the phase factor through which the atoms interfere. S(Q, E) is the sum of the strengths in an energy bin, averaged over the directions of Q, and divided by N and by the bin's width. Modes under 0.1 THz are left out.

Polymorph F2 is an ensemble of orderings, and the values are those of ordering F2-18 (P1, 36 atoms) alone. It stands for 80% of the weight at 300 K, which is its own and that of any other orderings that weren't calculated and are assigned to it. It is periodic, so disorder among the sites isn't included.

### Polymorph F2

The phonons are the learned potential's, from a supercell of 252 atoms. In each of 40 shells of Q, 0.25 1/Å thick, 100 vectors were drawn at random. The table gives S(Q, E) in thousandths of fm² per meV and atom, averaged over ranges of Q in 1/Å. Empty rows are skipped. Below the optical modes the scattering comes from few of the vectors, and is the least sure. Warming fills the low modes, but its thermal factor also weakens every one-phonon line, so the warm spectrum can lie under the cold one at high energies.

| Energy (meV) | 20 K, Q 0 to 2 | 20 K, Q 2 to 4 | 20 K, Q 4 to 6 | 20 K, Q 6 to 8 | 20 K, Q 8 to 10 | 300 K, Q 2 to 10 |
| --- | --- | --- | --- | --- | --- | --- |
| 0.0 to 0.7 | 2.7 | 12.1 | 17.7 | 15.1 | 133.3 | 203.8 |
| 0.7 to 1.4 | 8.9 | 63.1 | 100.9 | 117.8 | 316.5 | 718.2 |
| 1.4 to 2.1 | 4.6 | 50.7 | 123.8 | 211.2 | 481.8 | 831.8 |
| 2.1 to 2.8 | 6.6 | 60.0 | 145.0 | 273.6 | 469.8 | 824.2 |
| 2.8 to 3.4 | 6.6 | 61.6 | 145.9 | 260.4 | 439.9 | 669.1 |
| 3.4 to 4.1 | 6.3 | 72.4 | 140.2 | 287.0 | 429.0 | 620.2 |
| 4.1 to 4.8 | 5.9 | 66.2 | 150.0 | 278.2 | 374.4 | 513.3 |
| 4.8 to 5.5 | 5.6 | 69.0 | 181.7 | 361.1 | 518.6 | 576.3 |
| 5.5 to 6.2 | 5.3 | 67.0 | 171.0 | 305.6 | 428.0 | 465.7 |
| 6.2 to 6.9 | 3.2 | 49.5 | 129.3 | 221.7 | 301.7 | 337.6 |
| 6.9 to 7.6 | 4.2 | 55.4 | 139.3 | 234.2 | 393.3 | 352.8 |
| 7.6 to 8.3 | 4.6 | 71.3 | 179.3 | 367.9 | 502.6 | 440.9 |
| 8.3 to 9.0 | 4.0 | 57.9 | 135.8 | 264.0 | 335.1 | 312.6 |
| 9.0 to 9.7 | 5.6 | 62.6 | 163.1 | 308.0 | 411.3 | 361.1 |
| 9.7 to 10.3 | 4.7 | 56.2 | 140.2 | 239.7 | 342.5 | 287.2 |
| 10.3 to 11.0 | 3.4 | 37.5 | 100.7 | 187.3 | 245.2 | 203.1 |
| 11.0 to 11.7 | 1.0 | 15.1 | 35.9 | 79.5 | 92.6 | 77.8 |
| 11.7 to 12.4 | 2.2 | 31.5 | 82.7 | 146.3 | 225.7 | 152.4 |
| 12.4 to 13.1 | 1.2 | 21.3 | 51.7 | 89.9 | 142.7 | 94.7 |
| 13.1 to 13.8 | 0.3 | 4.3 | 12.7 | 22.3 | 38.3 | 22.4 |
| 13.8 to 14.5 | 3.1 | 19.9 | 57.2 | 102.9 | 162.8 | 95.5 |
| 14.5 to 15.2 | 2.2 | 13.7 | 40.2 | 69.8 | 111.9 | 59.5 |
| 15.2 to 15.9 | 0.7 | 4.5 | 12.0 | 20.1 | 30.6 | 13.8 |
| 15.9 to 16.5 | 4.4 | 24.7 | 61.5 | 123.6 | 176.1 | 87.0 |
| 16.5 to 17.2 | 13.2 | 71.6 | 181.8 | 358.8 | 525.1 | 271.1 |
| 17.2 to 17.9 | 17.1 | 85.8 | 245.3 | 449.1 | 694.9 | 357.6 |
| 17.9 to 18.6 | 10.8 | 67.8 | 153.8 | 277.3 | 418.0 | 225.1 |
| 18.6 to 19.3 | 6.8 | 46.5 | 99.5 | 159.6 | 261.9 | 134.9 |
| 19.3 to 20.0 | 4.8 | 27.5 | 68.5 | 120.9 | 211.7 | 93.4 |
| 20.0 to 20.7 | 5.7 | 24.9 | 81.3 | 140.2 | 215.7 | 102.8 |
| 20.7 to 21.4 | 7.8 | 39.8 | 117.7 | 212.5 | 352.7 | 155.5 |
| 21.4 to 22.1 | 8.3 | 43.9 | 126.7 | 215.1 | 334.0 | 146.9 |
| 22.1 to 22.8 | 6.4 | 32.0 | 85.1 | 150.0 | 232.7 | 96.7 |
| 22.8 to 23.4 | 2.6 | 12.8 | 37.2 | 59.5 | 96.1 | 35.2 |
| 23.4 to 24.1 | 1.6 | 5.9 | 17.1 | 31.3 | 45.9 | 14.6 |
| 24.1 to 24.8 | 1.6 | 7.5 | 18.8 | 42.7 | 59.4 | 16.7 |
| 24.8 to 25.5 | 0.7 | 3.7 | 9.7 | 18.8 | 26.9 | 7.8 |
| 25.5 to 26.2 | 0.4 | 2.4 | 6.8 | 12.7 | 16.1 | 4.9 |
| 26.2 to 26.9 | 0.1 | 0.7 | 1.6 | 3.3 | 6.1 | 1.3 |

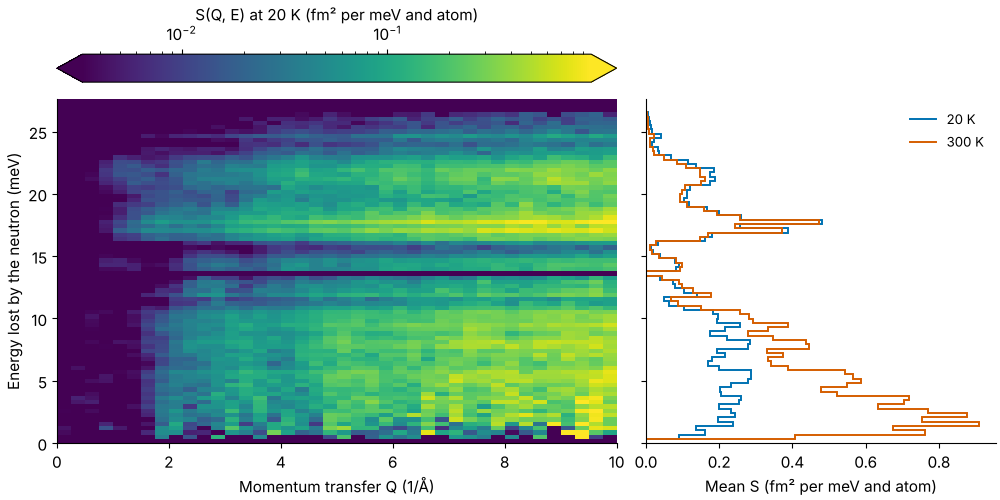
The coherent one-phonon scattering by a powder of F2 at 20 K (left, on a logarithmic scale), and its mean over Q from 2 to 10 1/Å at two temperatures (right). The speckle comes from sampling 100 vectors in each shell of Q.

These are the peaks of the mean spectrum at 20 K. A peak is a bin, 0.34 meV wide, that stands over three combined standard errors above the dip between it and any higher one. The search starts after the first bin that lies wholly above 0.1 THz, and at most the ten highest are listed.

| Energy (meV) | THz | S (fm² per meV and atom) | Standard error of S over ten batches of directions |
| --- | --- | --- | --- |
| 5.7 | 1.38 | 0.2866 | ±0.0091 |
| 8.1 | 1.96 | 0.2829 | ±0.0089 |
| 9.5 | 2.29 | 0.2569 | ±0.0055 |
| 11.9 | 2.88 | 0.1404 | ±0.0044 |
| 14.3 | 3.46 | 0.0892 | ±0.0015 |
| 17.1 | 4.13 | 0.3887 | ±0.0121 |
| 17.8 | 4.29 | 0.4804 | ±0.0070 |
| 21.2 | 5.13 | 0.1876 | ±0.0085 |
| 24.7 | 5.96 | 0.0414 | ±0.0016 |

### Limits

As a test, six supercells were drawn from the harmonic phonons' own distribution of displacements, with zero-point motion. This is the rms force that the harmonic constants miss in them, as a share of the whole, at the first of 100, 300 and 600 K where it passes 40%. A large share need not shift an element's mean frequency much.

| T (K) | All atoms of F2 | Fe | Ni | Zn | I |
| --- | --- | --- | --- | --- | --- |
| 600 | 43% | 44% | 50% | 40% | 42% |

The bars cover the sampling alone. Incoherent scattering, absorption, scattering by several phonons and the modes' widths are left out, as is which Q and E an instrument can reach. In F2 43% of the rms force at 600 K isn't harmonic, so its values at that temperature and above are rough. No separate long-range electric term is added to the phonons, so the splitting of longitudinal from transverse optical modes is missing at Γ and rough near it. The potential has no spins, and magnetic scattering is left out.

## Powder patterns and thermal motion of polymorph F2

DFT here is VASP in r²SCAN+rVV10.

The phonons here are calculated in the learned interatomic potential that was used for the structure search.

A powder pattern is how a laboratory would recognise the phase. The lines' places follow from the cell by Bragg's law, λ = 2d sin θ, and their strengths from the structure factor F = Σ f·exp(−2π² g·U·g)·exp(2πi g·r), summed over the atoms. Here g is the reciprocal vector of length 1/d, r an atom's place, U its tensor of mean square displacements, and f its scattering strength. For X-rays f starts at the atomic number and falls with sin θ/λ, and for neutrons it's a fixed length, which doesn't grow with the atomic number. Both come from standard tables for neutral, natural atoms. The wavelength is set to λ = 1.5406 Å (copper Kα₁) throughout.

Polymorph F2 is an ensemble of orderings, and the values are those of ordering F2-18 (P1, 36 atoms) alone. It stands for 80% of the weight at 300 K, which is its own and that of any other orderings that weren't calculated and are assigned to it. It is periodic, so disorder among the sites isn't included.

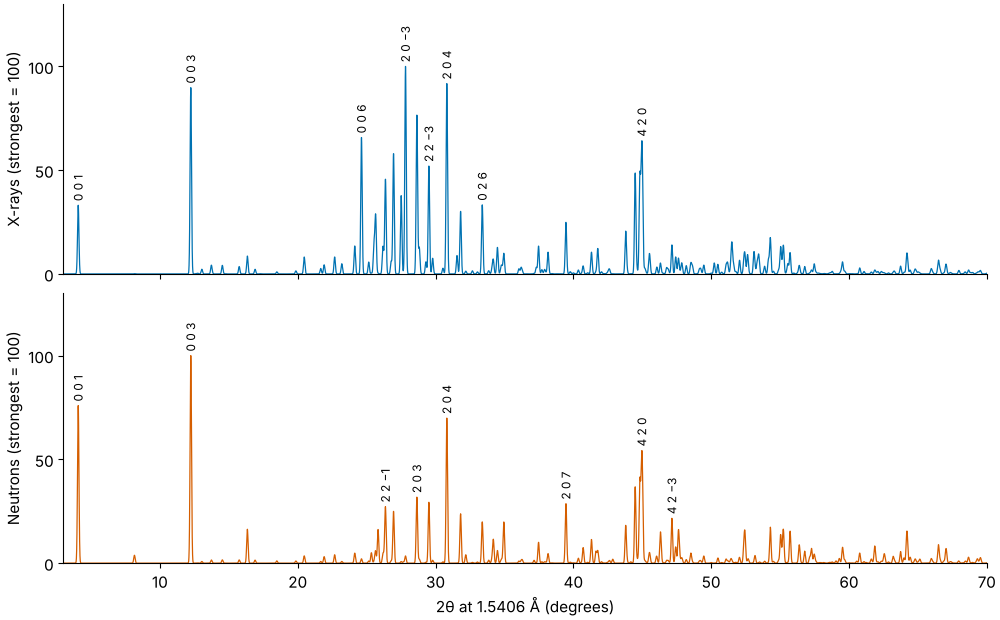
The calculated powder pattern of F2, for X-rays (top) and neutrons (bottom). Lines are given a full width of 0.12°, and some strong peaks are labelled, in the conventional cell of F2, by the reflection that adds the most at their top.

### Polymorph F2

DFT's static cell, in P1, has a = 8.026, b = 8.027 and c = 21.608 Å, with α = 82.8°, β = 88.3° and γ = 60.6°. The thermal strain comes from the learned potential's phonons in twelve strained cells. To first order it is the elastic compliance times Σ E·γ/V, where E is a mode's energy with its zero-point part, γ its Grüneisen tensor and V the volume. At 300 K that gives 0.48%, 0.48% and 1.14% along a, b and c. The cell then has a = 8.065, b = 8.066 and c = 21.854 Å, with α = 82.9°, β = 88.4° and γ = 60.6°, which is 2.2% larger in volume. The fractional coordinates are left as DFT's.

#### Thermal motion

An atom of mass m has U = Σ E·e·e*/(m·ω²), averaged over the mesh's wave vectors and summed over the branches, where E is a mode's energy with its zero-point part and e the atom's part of its eigenvector. These come from the learned potential's harmonic phonons, on a mesh of 12×12×4. A finite mesh misses a little of the longest waves' motion. At 300 K the distinct sites have the following, in Å², with B = 8π²U for the mean.

| Element and Wyckoff letter | x | y | z | Least U | Middle | Greatest | Mean U | B |
| --- | --- | --- | --- | --- | --- | --- | --- | --- |
| Fe a | 0.9247 | 0.2682 | 0.3137 | 0.0142 | 0.0157 | 0.0269 | 0.0189 | 1.49 |
| Fe a | 0.5606 | 0.0601 | 0.0027 | 0.0135 | 0.0137 | 0.0248 | 0.0173 | 1.37 |
| Fe a | 0.4264 | 0.7683 | 0.3138 | 0.0143 | 0.0157 | 0.0271 | 0.0190 | 1.50 |
| Fe a | 0.4279 | 0.2662 | 0.3128 | 0.0143 | 0.0150 | 0.0252 | 0.0182 | 1.43 |
| Ni a | 0.5582 | 0.5597 | 0.0017 | 0.0123 | 0.0130 | 0.0211 | 0.0155 | 1.22 |
| Ni a | 0.0593 | 0.5590 | 0.0024 | 0.0121 | 0.0127 | 0.0197 | 0.0148 | 1.17 |
| Ni a | 0.9270 | 0.7667 | 0.3126 | 0.0129 | 0.0132 | 0.0203 | 0.0155 | 1.22 |
| Ni a | 0.0583 | 0.0594 | 0.0017 | 0.0123 | 0.0130 | 0.0209 | 0.0154 | 1.22 |
| Zn a | 0.2985 | 0.4932 | 0.6078 | 0.0197 | 0.0226 | 0.0312 | 0.0245 | 1.93 |
| Zn a | 0.0604 | 0.2040 | 0.7091 | 0.0198 | 0.0226 | 0.0310 | 0.0245 | 1.93 |
| Zn a | 0.7976 | 0.9943 | 0.6081 | 0.0197 | 0.0226 | 0.0312 | 0.0245 | 1.93 |
| Zn a | 0.5603 | 0.7038 | 0.7091 | 0.0198 | 0.0226 | 0.0310 | 0.0245 | 1.93 |
| I a | 0.2616 | 0.5762 | 0.3854 | 0.0137 | 0.0142 | 0.0192 | 0.0157 | 1.24 |
| I a | 0.5848 | 0.4649 | 0.2371 | 0.0141 | 0.0147 | 0.0200 | 0.0163 | 1.28 |
| I a | 0.1087 | 0.8364 | 0.5447 | 0.0169 | 0.0222 | 0.0342 | 0.0244 | 1.93 |
| I a | 0.9069 | 0.8621 | 0.0744 | 0.0133 | 0.0139 | 0.0181 | 0.0151 | 1.19 |
| I a | 0.9002 | 0.3650 | 0.0721 | 0.0135 | 0.0140 | 0.0182 | 0.0152 | 1.20 |
| I a | 0.2135 | 0.2565 | 0.9306 | 0.0130 | 0.0137 | 0.0181 | 0.0149 | 1.18 |
| I a | 0.0838 | 0.4676 | 0.2401 | 0.0137 | 0.0146 | 0.0189 | 0.0158 | 1.24 |
| I a | 0.8859 | 0.4979 | 0.7722 | 0.0167 | 0.0222 | 0.0322 | 0.0237 | 1.87 |
| I a | 0.3750 | 0.5113 | 0.7220 | 0.0195 | 0.0284 | 0.0292 | 0.0257 | 2.03 |
| I a | 0.1099 | 0.3113 | 0.5948 | 0.0197 | 0.0282 | 0.0290 | 0.0256 | 2.02 |
| I a | 0.2161 | 0.7522 | 0.9311 | 0.0132 | 0.0145 | 0.0193 | 0.0157 | 1.24 |
| I a | 0.7734 | 0.5731 | 0.3872 | 0.0140 | 0.0147 | 0.0207 | 0.0165 | 1.30 |
| I a | 0.7685 | 0.0647 | 0.3855 | 0.0137 | 0.0141 | 0.0191 | 0.0156 | 1.23 |
| I a | 0.0807 | 0.9632 | 0.2402 | 0.0142 | 0.0143 | 0.0195 | 0.0160 | 1.26 |
| I a | 0.6083 | 0.3361 | 0.5435 | 0.0170 | 0.0227 | 0.0355 | 0.0251 | 1.98 |
| I a | 0.3986 | 0.3702 | 0.0745 | 0.0133 | 0.0139 | 0.0183 | 0.0152 | 1.20 |
| I a | 0.3971 | 0.8621 | 0.0732 | 0.0132 | 0.0142 | 0.0188 | 0.0154 | 1.22 |
| I a | 0.7207 | 0.7495 | 0.9306 | 0.0131 | 0.0137 | 0.0182 | 0.0150 | 1.18 |
| I a | 0.5904 | 0.9571 | 0.2397 | 0.0137 | 0.0147 | 0.0191 | 0.0158 | 1.25 |
| I a | 0.3845 | 0.9958 | 0.7734 | 0.0168 | 0.0227 | 0.0334 | 0.0243 | 1.92 |
| I a | 0.8739 | 0.0126 | 0.7222 | 0.0196 | 0.0284 | 0.0292 | 0.0257 | 2.03 |
| I a | 0.6093 | 0.8121 | 0.5948 | 0.0196 | 0.0283 | 0.0290 | 0.0256 | 2.02 |
| I a | 0.7192 | 0.2566 | 0.9297 | 0.0131 | 0.0150 | 0.0203 | 0.0161 | 1.27 |
| I a | 0.2690 | 0.0722 | 0.3904 | 0.0140 | 0.0153 | 0.0215 | 0.0169 | 1.34 |

| T (K) | Mean U of Fe | Mean U of Ni | Mean U of Zn | Mean U of I |
| --- | --- | --- | --- | --- |
| 0 | 0.0028 | 0.0025 | 0.0028 | 0.0020 |
| 100 | 0.0067 | 0.0057 | 0.0087 | 0.0065 |
| 200 | 0.0124 | 0.0104 | 0.0165 | 0.0126 |
| 300 | 0.0184 | 0.0153 | 0.0245 | 0.0188 |
| 400 | 0.0243 | 0.0203 | 0.0325 | 0.0250 |
| 600 | 0.0364 | 0.0303 | 0.0487 | 0.0375 |
| 900 | 0.0544 | 0.0453 | 0.0729 | 0.0561 |

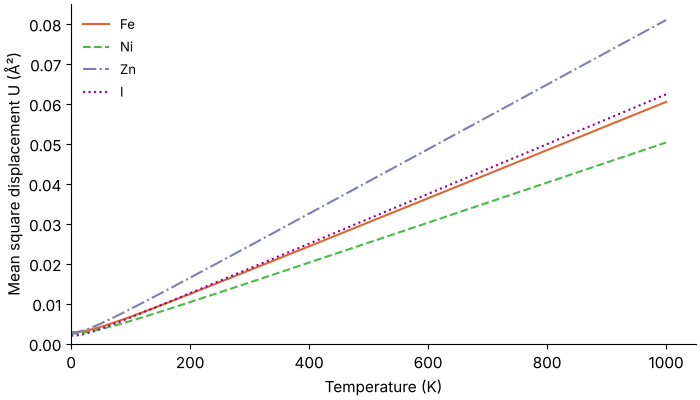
The harmonic mean square displacement along one direction in F2, averaged over directions and over each element's atoms. What remains at 0 K is zero-point motion.

#### The strongest X-ray line, worked through

For 0 0 3, d = 7.2243 Å, so 2θ = 12.24° and sin θ/λ = 0.0692 per Å. Each element's sum is over its atoms in the calculated cell of 36, and holds their phases and thermal factors.

| Element | f (electrons) | Sum, real part | Imaginary part |
| --- | --- | --- | --- |
| Fe | 24.75 | 3.753 | −1.037 |
| Ni | 26.84 | 3.892 | −0.271 |
| Zn | 28.92 | 2.263 | −0.351 |
| I | 50.99 | 2.312 | −0.339 |

Adding f times each sum gives |F| = 385.5 electrons. The line's strength is |F|² times the number of equivalent reflections, 2, times the Lorentz and polarisation factor (1 + cos²2θ)/(sin²θ·cos θ) = 172.9. Neutrons have the same form without the factor 1 + cos²2θ.

#### Lines

From 2θ = 3.1° to 70°, 238 distinct reflections reach 1% of the strongest for X-rays or for neutrons. These are the 150 strongest. Reflections that overlap are listed apart.

| h k l | d (Å) | 2θ (°) | Equivalents | X-ray F (electrons) | X-ray strength (strongest = 100) | Neutron F (fm) | Neutron strength (strongest = 100) |
| --- | --- | --- | --- | --- | --- | --- | --- |
| 0 0 1 | 21.6729 | 4.07 | 2 | 77.4 | 36.9 | 29.7 | 75.9 |
| 0 0 2 | 10.8365 | 8.15 | 2 | 10.5 | 0.2 | 13.3 | 3.8 |
| 0 0 3 | 7.2243 | 12.24 | 2 | 385.5 | 100.0 | 101.9 | 100.0 |
| 1 1 1 | 6.7819 | 13.04 | 2 | 65.3 | 2.5 | 9.7 | 0.8 |
| 1 1 −1 | 6.4424 | 13.73 | 2 | 93.4 | 4.7 | 14.0 | 1.5 |
| 1 1 2 | 6.0911 | 14.53 | 2 | 98.5 | 4.6 | 15.1 | 1.6 |
| 1 1 −2 | 5.6204 | 15.75 | 2 | 99.2 | 4.0 | 16.3 | 1.6 |
| 0 0 4 | 5.4182 | 16.35 | 2 | 160.3 | 9.6 | 54.8 | 16.3 |
| 1 1 3 | 5.2399 | 16.91 | 2 | 84.5 | 2.5 | 16.9 | 1.5 |
| 0 0 5 | 4.3346 | 20.47 | 2 | 196.4 | 9.1 | 31.6 | 3.5 |
| 1 1 −4 | 4.0977 | 21.67 | 2 | 118.2 | 2.9 | 16.1 | 0.8 |
| −1 1 1 | 4.0523 | 21.92 | 2 | 108.7 | 2.4 | 22.7 | 1.6 |
| 1 −1 0 | 4.0518 | 21.92 | 2 | 110.3 | 2.5 | 22.4 | 1.5 |
| −1 1 2 | 3.9181 | 22.68 | 2 | 157.6 | 4.7 | 26.8 | 2.1 |
| 1 −1 1 | 3.9167 | 22.68 | 2 | 152.3 | 4.4 | 26.3 | 2.0 |
| 1 1 5 | 3.8311 | 23.20 | 2 | 173.9 | 5.5 | 17.2 | 0.8 |
| −1 1 3 | 3.6851 | 24.13 | 2 | 209.8 | 7.3 | 30.5 | 2.4 |
| 1 −1 2 | 3.6831 | 24.14 | 2 | 216.2 | 7.8 | 31.5 | 2.5 |
| 0 0 6 | 3.6122 | 24.63 | 2 | 676.5 | 73.2 | 29.2 | 2.1 |
| 1 1 −5 | 3.5379 | 25.15 | 2 | 204.3 | 6.4 | 20.7 | 1.0 |
| 0 2 1 | 3.5116 | 25.34 | 2 | 39.0 | 0.2 | 32.3 | 2.4 |
| 2 0 0 | 3.5111 | 25.35 | 2 | 36.7 | 0.2 | 33.6 | 2.6 |
| 2 0 −1 | 3.4862 | 25.53 | 2 | 220.4 | 7.2 | 11.7 | 0.3 |
| 0 2 0 | 3.4861 | 25.53 | 2 | 231.3 | 7.9 | 11.6 | 0.3 |
| 2 2 1 | 3.4725 | 25.63 | 2 | 317.4 | 14.8 | 46.7 | 4.9 |
| 2 2 0 | 3.4678 | 25.67 | 2 | 354.0 | 18.4 | 23.1 | 1.2 |
| 0 2 2 | 3.4471 | 25.83 | 2 | 34.3 | 0.2 | 60.3 | 8.1 |
| 2 0 1 | 3.4459 | 25.83 | 2 | 36.4 | 0.2 | 60.4 | 8.1 |
| −1 1 4 | 3.4022 | 26.17 | 2 | 222.2 | 6.9 | 31.0 | 2.1 |
| 1 −1 3 | 3.3999 | 26.19 | 2 | 222.3 | 6.9 | 30.4 | 2.0 |
| 2 2 2 | 3.3909 | 26.26 | 2 | 154.8 | 3.3 | 32.2 | 2.2 |
| 2 2 −1 | 3.3780 | 26.36 | 2 | 498.5 | 34.4 | 107.2 | 24.7 |
| 2 0 −2 | 3.3768 | 26.37 | 2 | 241.0 | 8.0 | 23.3 | 1.2 |
| 0 2 −1 | 3.3761 | 26.38 | 2 | 244.7 | 8.3 | 23.4 | 1.2 |
| 1 1 6 | 3.3264 | 26.78 | 2 | 223.9 | 6.7 | 23.6 | 1.2 |
| 0 2 3 | 3.3062 | 26.95 | 2 | 501.2 | 33.2 | 79.4 | 13.0 |
| 2 0 2 | 3.3046 | 26.96 | 2 | 491.5 | 31.9 | 76.9 | 12.2 |
| 2 2 3 | 3.2400 | 27.51 | 2 | 576.4 | 42.1 | 19.7 | 0.8 |
| 2 0 −3 | 3.2047 | 27.82 | 2 | 677.1 | 56.7 | 30.1 | 1.8 |
| 0 2 −2 | 3.2035 | 27.83 | 2 | 668.8 | 55.3 | 29.9 | 1.7 |
| 0 2 4 | 3.1149 | 28.63 | 2 | 592.1 | 40.8 | 91.2 | 15.3 |
| 2 0 3 | 3.1131 | 28.65 | 2 | 607.2 | 42.8 | 94.2 | 16.3 |
| −1 1 5 | 3.1097 | 28.68 | 2 | 143.1 | 2.4 | 18.0 | 0.6 |
| 0 0 7 | 3.0961 | 28.81 | 2 | 272.6 | 8.5 | 20.8 | 0.8 |
| 1 1 −6 | 3.0936 | 28.84 | 2 | 224.8 | 5.8 | 24.5 | 1.1 |
| 2 2 4 | 3.0456 | 29.30 | 2 | 242.8 | 6.5 | 15.7 | 0.4 |
| 2 2 −3 | 3.0238 | 29.52 | 2 | 729.3 | 57.9 | 130.1 | 29.3 |
| 2 0 −4 | 2.9974 | 29.78 | 2 | 196.5 | 4.1 | 20.5 | 0.7 |
| 0 2 −3 | 2.9960 | 29.80 | 2 | 202.6 | 4.4 | 20.0 | 0.7 |
| 1 1 7 | 2.9251 | 30.54 | 2 | 174.2 | 3.1 | 19.7 | 0.6 |
| 0 2 5 | 2.9000 | 30.81 | 2 | 722.3 | 51.9 | 149.0 | 35.5 |
| 2 0 4 | 2.8981 | 30.83 | 2 | 726.9 | 52.4 | 149.8 | 35.8 |
| 2 2 5 | 2.8327 | 31.56 | 2 | 323.4 | 9.9 | 7.6 | 0.1 |
| 2 2 −4 | 2.8102 | 31.82 | 2 | 601.9 | 33.6 | 125.7 | 23.8 |
| 0 2 6 | 2.6822 | 33.38 | 2 | 486.0 | 19.7 | 87.7 | 10.6 |
| 2 0 5 | 2.6804 | 33.40 | 2 | 468.1 | 18.3 | 84.4 | 9.8 |
| 2 2 6 | 2.6199 | 34.20 | 2 | 281.2 | 6.3 | 89.5 | 10.5 |
| 2 2 −5 | 2.5982 | 34.49 | 2 | 421.3 | 13.8 | 68.0 | 6.0 |
| 2 0 −6 | 2.5654 | 34.95 | 2 | 245.1 | 4.5 | 87.1 | 9.6 |
| 0 2 −5 | 2.5640 | 34.97 | 2 | 247.4 | 4.6 | 86.7 | 9.5 |
| 0 0 9 | 2.4081 | 37.31 | 2 | 231.1 | 3.5 | 5.6 | 0.0 |
| 2 2 −6 | 2.3980 | 37.47 | 2 | 479.5 | 14.9 | 94.9 | 10.0 |
| −1 1 8 | 2.3570 | 38.15 | 2 | 312.2 | 6.1 | 47.3 | 2.4 |
| 1 −1 7 | 2.3554 | 38.18 | 2 | 309.9 | 6.0 | 46.8 | 2.4 |
| 0 2 8 | 2.2824 | 39.45 | 2 | 497.8 | 14.4 | 120.7 | 14.8 |
| 2 0 7 | 2.2809 | 39.48 | 2 | 497.7 | 14.3 | 121.1 | 14.9 |
| 2 2 8 | 2.2328 | 40.36 | 2 | 195.5 | 2.1 | 49.4 | 2.4 |
| 2 2 −7 | 2.2144 | 40.71 | 2 | 243.9 | 3.2 | 85.9 | 7.1 |
| 2 0 −8 | 2.1842 | 41.30 | 2 | 332.2 | 5.8 | 77.8 | 5.7 |
| 0 2 −7 | 2.1830 | 41.33 | 2 | 345.1 | 6.2 | 80.5 | 6.1 |
| 0 0 10 | 2.1673 | 41.64 | 2 | 143.8 | 1.1 | 77.5 | 5.5 |
| −1 1 9 | 2.1614 | 41.76 | 2 | 370.2 | 7.0 | 57.7 | 3.1 |
| 1 −1 8 | 2.1600 | 41.78 | 2 | 375.0 | 7.2 | 58.3 | 3.1 |
| 2 2 9 | 2.0653 | 43.80 | 2 | 695.7 | 22.2 | 145.4 | 17.8 |
| 3 3 −4 | 2.0616 | 43.88 | 2 | 242.8 | 2.7 | 40.9 | 1.4 |
| −2 2 1 | 2.0349 | 44.49 | 2 | 1102.6 | 53.8 | 211.2 | 36.6 |
| 3 3 6 | 2.0304 | 44.59 | 2 | 265.1 | 3.1 | 44.4 | 1.6 |
| 2 0 −9 | 2.0210 | 44.81 | 2 | 759.9 | 25.2 | 155.6 | 19.6 |
| 0 2 −8 | 2.0199 | 44.84 | 2 | 755.4 | 24.8 | 154.6 | 19.3 |
| 2 4 1 | 2.0153 | 44.94 | 2 | 731.9 | 23.2 | 149.2 | 17.9 |
| 4 2 0 | 2.0151 | 44.95 | 2 | 735.9 | 23.4 | 150.2 | 18.2 |
| 2 4 2 | 2.0124 | 45.01 | 2 | 698.8 | 21.1 | 140.3 | 15.8 |
| 4 2 1 | 2.0121 | 45.02 | 2 | 691.2 | 20.6 | 138.5 | 15.4 |
| 2 4 3 | 1.9924 | 45.49 | 2 | 250.2 | 2.6 | 38.1 | 1.1 |
| 4 2 2 | 1.9920 | 45.50 | 2 | 265.9 | 3.0 | 41.6 | 1.4 |
| −1 1 10 | 1.9906 | 45.53 | 2 | 292.2 | 3.6 | 46.7 | 1.7 |
| 1 −1 9 | 1.9894 | 45.56 | 2 | 292.0 | 3.6 | 47.2 | 1.8 |
| 3 3 −5 | 1.9689 | 46.06 | 2 | 286.7 | 3.4 | 46.8 | 1.7 |
| −2 2 4 | 1.9591 | 46.31 | 2 | 272.4 | 3.0 | 95.0 | 6.9 |
| 2 −2 2 | 1.9583 | 46.33 | 2 | 264.3 | 2.8 | 94.3 | 6.8 |
| 1 1 11 | 1.9409 | 46.77 | 2 | 269.3 | 2.9 | 37.1 | 1.0 |
| 3 3 7 | 1.9363 | 46.88 | 2 | 249.2 | 2.4 | 39.9 | 1.2 |
| 4 2 −3 | 1.9260 | 47.15 | 2 | 449.2 | 7.8 | 121.0 | 10.9 |
| 2 4 −2 | 1.9258 | 47.15 | 2 | 445.2 | 7.7 | 120.3 | 10.7 |
| 2 2 10 | 1.9155 | 47.42 | 2 | 481.4 | 8.9 | 101.9 | 7.6 |
| 2 4 5 | 1.9082 | 47.62 | 2 | 332.5 | 4.2 | 101.9 | 7.6 |
| 4 2 4 | 1.9076 | 47.63 | 2 | 328.3 | 4.1 | 100.8 | 7.4 |
| 1 3 9 | 1.8993 | 47.85 | 2 | 267.0 | 2.7 | 38.1 | 1.1 |
| 3 1 8 | 1.8983 | 47.88 | 2 | 266.8 | 2.7 | 38.8 | 1.1 |
| 0 2 11 | 1.8156 | 50.21 | 2 | 299.4 | 3.0 | 4.0 | 0.0 |
| 2 0 10 | 1.8146 | 50.24 | 2 | 305.0 | 3.1 | 3.8 | 0.0 |
| 2 4 7 | 1.7835 | 51.18 | 2 | 282.7 | 2.6 | 12.6 | 0.1 |
| 4 2 6 | 1.7828 | 51.20 | 2 | 287.6 | 2.7 | 12.4 | 0.1 |
| −2 2 7 | 1.7735 | 51.49 | 2 | 500.6 | 8.0 | 25.6 | 0.4 |
| 2 −2 5 | 1.7724 | 51.52 | 2 | 509.2 | 8.2 | 25.9 | 0.4 |
| 2 2 −10 | 1.7690 | 51.63 | 2 | 384.8 | 4.7 | 19.3 | 0.2 |
| 2 0 −11 | 1.7459 | 52.36 | 2 | 314.6 | 3.0 | 74.6 | 3.5 |
| 0 2 −10 | 1.7450 | 52.39 | 2 | 324.3 | 3.2 | 77.1 | 3.7 |
| 4 0 −2 | 1.7431 | 52.45 | 2 | 370.3 | 4.2 | 100.1 | 6.2 |
| 0 4 0 | 1.7430 | 52.45 | 2 | 365.0 | 4.1 | 97.9 | 5.9 |
| 4 2 −6 | 1.7376 | 52.63 | 2 | 389.9 | 4.6 | 9.4 | 0.1 |
| 2 4 −5 | 1.7372 | 52.64 | 2 | 391.9 | 4.6 | 9.4 | 0.1 |
| 0 4 4 | 1.7235 | 53.09 | 2 | 442.5 | 5.8 | 17.8 | 0.2 |
| 4 0 2 | 1.7229 | 53.11 | 2 | 434.0 | 5.6 | 17.2 | 0.2 |
| 4 4 3 | 1.7209 | 53.18 | 2 | 288.9 | 2.5 | 73.1 | 3.2 |
| 4 4 −1 | 1.7164 | 53.33 | 2 | 442.6 | 5.7 | 2.4 | 0.0 |
| 2 4 8 | 1.7134 | 53.43 | 2 | 413.7 | 5.0 | 8.4 | 0.0 |
| 4 2 7 | 1.7127 | 53.46 | 2 | 413.3 | 5.0 | 8.2 | 0.0 |
| 0 2 12 | 1.6927 | 54.14 | 2 | 325.4 | 3.0 | 5.0 | 0.0 |
| 2 0 11 | 1.6918 | 54.17 | 2 | 321.4 | 2.9 | 5.2 | 0.0 |
| 4 0 −4 | 1.6884 | 54.29 | 2 | 546.3 | 8.4 | 118.8 | 8.3 |
| 0 4 −2 | 1.6880 | 54.30 | 2 | 569.8 | 9.1 | 124.0 | 9.0 |
| 0 0 13 | 1.6671 | 55.04 | 2 | 691.7 | 13.1 | 153.5 | 13.5 |
| 2 2 12 | 1.6632 | 55.18 | 2 | 418.9 | 4.8 | 108.1 | 6.7 |
| 4 4 5 | 1.6613 | 55.25 | 2 | 697.9 | 13.2 | 151.1 | 13.0 |
| 4 0 −5 | 1.6484 | 55.72 | 2 | 471.8 | 5.9 | 118.9 | 8.0 |
| 0 4 −3 | 1.6479 | 55.74 | 2 | 461.7 | 5.7 | 116.7 | 7.7 |
| 2 0 −12 | 1.6307 | 56.38 | 2 | 303.1 | 2.4 | 91.2 | 4.6 |
| 0 2 −11 | 1.6299 | 56.41 | 2 | 301.4 | 2.3 | 90.9 | 4.6 |
| 4 4 6 | 1.6200 | 56.78 | 2 | 395.9 | 4.0 | 102.9 | 5.8 |
| 4 4 −4 | 1.6106 | 57.14 | 2 | 134.4 | 0.5 | 70.8 | 2.7 |
| 0 4 7 | 1.6075 | 57.26 | 2 | 208.9 | 1.1 | 82.6 | 3.7 |
| 4 0 5 | 1.6067 | 57.30 | 2 | 213.3 | 1.1 | 83.2 | 3.7 |
| 4 0 −6 | 1.6023 | 57.47 | 2 | 338.5 | 2.8 | 66.1 | 2.3 |
| 0 4 −4 | 1.6018 | 57.49 | 2 | 309.3 | 2.4 | 59.2 | 1.9 |
| 4 0 −7 | 1.5519 | 59.52 | 2 | 365.3 | 3.1 | 85.8 | 3.7 |
| 0 4 −5 | 1.5512 | 59.55 | 2 | 376.8 | 3.2 | 89.5 | 4.1 |
| 4 4 8 | 1.5228 | 60.78 | 2 | 328.7 | 2.4 | 84.6 | 3.5 |
| 4 0 −8 | 1.4987 | 61.86 | 2 | 197.5 | 0.8 | 81.4 | 3.2 |
| 0 4 −6 | 1.4980 | 61.89 | 2 | 195.6 | 0.8 | 81.0 | 3.1 |
| −2 2 11 | 1.4840 | 62.54 | 2 | 102.0 | 0.2 | 71.5 | 2.4 |
| 2 −2 9 | 1.4830 | 62.59 | 2 | 106.5 | 0.2 | 71.3 | 2.4 |
| 4 4 9 | 1.4701 | 63.20 | 2 | 158.6 | 0.5 | 79.3 | 2.9 |
| 4 4 −7 | 1.4589 | 63.74 | 2 | 461.3 | 4.2 | 110.2 | 5.6 |
| 0 4 10 | 1.4500 | 64.18 | 2 | 548.5 | 5.8 | 134.0 | 8.2 |
| 4 0 8 | 1.4491 | 64.22 | 2 | 554.5 | 5.9 | 135.5 | 8.3 |
| 0 0 15 | 1.4449 | 64.43 | 2 | 325.5 | 2.0 | 74.0 | 2.5 |
| 4 4 −8 | 1.4051 | 66.49 | 2 | 535.5 | 5.1 | 133.0 | 7.7 |
| 0 4 11 | 1.3953 | 67.02 | 2 | 403.9 | 2.9 | 98.3 | 4.1 |
| 4 0 9 | 1.3943 | 67.07 | 2 | 382.9 | 2.6 | 93.1 | 3.7 |

### Limits

As a test, six supercells were drawn from the harmonic phonons' own distribution of displacements, with zero-point motion. This is the rms force that the harmonic constants miss in them, as a share of the whole, at the first of 100, 300 and 600 K where it passes 40%. A large share need not shift an element's mean frequency much.

| T (K) | All atoms of F2 | Fe | Ni | Zn | I |
| --- | --- | --- | --- | --- | --- |
| 600 | 43% | 44% | 50% | 40% | 42% |

Texture, absorption, anomalous scattering and diffuse scattering are left out. Each ordering is periodic, so lines that come only from its order would be weaker, broader or absent in a disordered sample. The neutron pattern is the nuclei's alone, with no magnetic lines. In F2 43% of the rms force at 600 K isn't harmonic, so its values at that temperature and above are rough. No separate long-range electric term is added to the phonons, so the splitting of longitudinal from transverse optical modes is missing at Γ and rough near it. Fluorescence from Fe would raise the background at this wavelength (copper Kα₁).

## Local structure and the atoms' vibrations of polymorph F2

The phonons here are calculated in the learned interatomic potential that was used for the structure search.

Total scattering and X-ray absorption fine structure see distances between atoms, blurred by vibration. Neighbours tend to move together, so the blur is less than their separate motions would give. For two atoms joined by the unit vector d, the mean square relative displacement is σ² = d·U₁·d + d·U₂·d − 2⟨(d·u₁)(d·u₂)⟩, where U is an atom's own mean square displacement and the last term is summed over all the phonons with their phases.

Polymorph F2 is an ensemble of orderings, and the values are those of ordering F2-18 (P1, 36 atoms) alone. It stands for 80% of the weight at 300 K, which is its own and that of any other orderings that weren't calculated and are assigned to it. It is periodic, so disorder among the sites isn't included.

### Polymorph F2

The phonons are the learned potential's, from a supercell of 252 atoms and a mesh of 12×12×4 wave vectors. Distances are those of its static structure, with no thermal expansion.

#### Near contacts

Each row is a set of contacts that symmetry makes equal, in the first shell of its two elements. Two elements are listed if their shortest distance is within 1.25 times the larger of their nearest-neighbour distances. A shell ends at the widest gap in their distances that begins within 1.35 times the shortest. σ² is in Å². The last column is the share of the two atoms' separate motion at 300 K that their moving together removes.

| Pair | Length (Å) | In the primitive cell | σ² at 20 K | σ² at 100 K | σ² at 200 K | σ² at 300 K | σ² at 450 K | σ² at 600 K | Correlation |
| --- | --- | --- | --- | --- | --- | --- | --- | --- | --- |
| Fe–I | 2.799 | 1 | 0.0030 | 0.0042 | 0.0069 | 0.0099 | 0.0146 | 0.0193 | 68% |
| Fe–I | 2.802 | 1 | 0.0031 | 0.0043 | 0.0071 | 0.0103 | 0.0151 | 0.0200 | 69% |
| Fe–I | 2.803 | 1 | 0.0031 | 0.0043 | 0.0072 | 0.0104 | 0.0153 | 0.0203 | 69% |
| Fe–I | 2.803 | 1 | 0.0031 | 0.0042 | 0.0071 | 0.0102 | 0.0150 | 0.0198 | 67% |
| Fe–I | 2.804 | 1 | 0.0031 | 0.0043 | 0.0072 | 0.0104 | 0.0153 | 0.0202 | 69% |
| Fe–I | 2.804 | 1 | 0.0031 | 0.0043 | 0.0073 | 0.0105 | 0.0154 | 0.0204 | 69% |
| Fe–I | 2.809 | 1 | 0.0032 | 0.0045 | 0.0076 | 0.0109 | 0.0161 | 0.0214 | 68% |
| Fe–I | 2.814 | 1 | 0.0032 | 0.0046 | 0.0077 | 0.0112 | 0.0165 | 0.0218 | 67% |
| Fe–I | 2.818 | 1 | 0.0032 | 0.0044 | 0.0074 | 0.0107 | 0.0158 | 0.0210 | 66% |
| Fe–I | 2.819 | 1 | 0.0032 | 0.0045 | 0.0075 | 0.0108 | 0.0159 | 0.0211 | 66% |
| Fe–I | 2.819 | 1 | 0.0032 | 0.0044 | 0.0074 | 0.0107 | 0.0158 | 0.0209 | 66% |
| Fe–I | 2.819 | 1 | 0.0032 | 0.0044 | 0.0074 | 0.0107 | 0.0158 | 0.0209 | 66% |
| Fe–I | 2.819 | 1 | 0.0032 | 0.0045 | 0.0076 | 0.0109 | 0.0161 | 0.0213 | 67% |
| Fe–I | 2.819 | 1 | 0.0032 | 0.0045 | 0.0076 | 0.0109 | 0.0161 | 0.0213 | 67% |
| Fe–I | 2.820 | 1 | 0.0032 | 0.0046 | 0.0077 | 0.0112 | 0.0165 | 0.0219 | 68% |
| Fe–I | 2.820 | 1 | 0.0032 | 0.0046 | 0.0077 | 0.0111 | 0.0163 | 0.0217 | 67% |
| Fe–I | 2.821 | 1 | 0.0032 | 0.0046 | 0.0078 | 0.0112 | 0.0166 | 0.0220 | 68% |
| Fe–I | 2.822 | 1 | 0.0032 | 0.0046 | 0.0077 | 0.0112 | 0.0165 | 0.0218 | 67% |
| Fe–I | 2.826 | 1 | 0.0033 | 0.0047 | 0.0080 | 0.0116 | 0.0171 | 0.0226 | 67% |
| Fe–I | 2.826 | 1 | 0.0033 | 0.0047 | 0.0080 | 0.0116 | 0.0171 | 0.0226 | 67% |
| Fe–I | 2.832 | 1 | 0.0034 | 0.0050 | 0.0085 | 0.0123 | 0.0181 | 0.0240 | 66% |
| Fe–I | 2.832 | 1 | 0.0034 | 0.0050 | 0.0085 | 0.0124 | 0.0182 | 0.0242 | 66% |
| Fe–I | 2.838 | 1 | 0.0034 | 0.0051 | 0.0088 | 0.0128 | 0.0189 | 0.0250 | 66% |
| Fe–I | 2.838 | 1 | 0.0034 | 0.0051 | 0.0088 | 0.0128 | 0.0189 | 0.0251 | 66% |
| Ni–I | 2.742 | 1 | 0.0030 | 0.0041 | 0.0069 | 0.0099 | 0.0146 | 0.0194 | 65% |
| Ni–I | 2.743 | 1 | 0.0030 | 0.0043 | 0.0071 | 0.0103 | 0.0151 | 0.0200 | 65% |
| Ni–I | 2.745 | 1 | 0.0031 | 0.0044 | 0.0073 | 0.0106 | 0.0156 | 0.0207 | 65% |
| Ni–I | 2.745 | 1 | 0.0030 | 0.0043 | 0.0072 | 0.0104 | 0.0154 | 0.0204 | 65% |
| Ni–I | 2.745 | 1 | 0.0031 | 0.0044 | 0.0073 | 0.0106 | 0.0156 | 0.0207 | 65% |
| Ni–I | 2.749 | 1 | 0.0030 | 0.0043 | 0.0072 | 0.0104 | 0.0153 | 0.0202 | 64% |
| Ni–I | 2.749 | 1 | 0.0031 | 0.0044 | 0.0074 | 0.0107 | 0.0157 | 0.0208 | 65% |
| Ni–I | 2.752 | 1 | 0.0031 | 0.0044 | 0.0074 | 0.0107 | 0.0158 | 0.0210 | 65% |
| Ni–I | 2.752 | 1 | 0.0031 | 0.0044 | 0.0074 | 0.0107 | 0.0158 | 0.0210 | 65% |
| Ni–I | 2.752 | 1 | 0.0031 | 0.0044 | 0.0074 | 0.0107 | 0.0158 | 0.0209 | 65% |
| Ni–I | 2.755 | 1 | 0.0031 | 0.0044 | 0.0074 | 0.0107 | 0.0158 | 0.0210 | 64% |
| Ni–I | 2.755 | 1 | 0.0031 | 0.0044 | 0.0074 | 0.0107 | 0.0158 | 0.0209 | 64% |
| Ni–I | 2.759 | 1 | 0.0032 | 0.0045 | 0.0077 | 0.0111 | 0.0164 | 0.0217 | 63% |
| Ni–I | 2.760 | 1 | 0.0032 | 0.0045 | 0.0077 | 0.0111 | 0.0164 | 0.0218 | 63% |
| Ni–I | 2.761 | 1 | 0.0032 | 0.0046 | 0.0078 | 0.0113 | 0.0167 | 0.0222 | 64% |
| Ni–I | 2.762 | 1 | 0.0032 | 0.0046 | 0.0079 | 0.0114 | 0.0169 | 0.0223 | 64% |
| Ni–I | 2.764 | 1 | 0.0032 | 0.0046 | 0.0078 | 0.0113 | 0.0167 | 0.0221 | 63% |
| Ni–I | 2.765 | 1 | 0.0032 | 0.0046 | 0.0079 | 0.0114 | 0.0168 | 0.0223 | 63% |
| Ni–I | 2.768 | 1 | 0.0032 | 0.0047 | 0.0081 | 0.0117 | 0.0173 | 0.0229 | 63% |
| Ni–I | 2.768 | 1 | 0.0033 | 0.0048 | 0.0081 | 0.0118 | 0.0174 | 0.0231 | 62% |
| Ni–I | 2.768 | 1 | 0.0032 | 0.0047 | 0.0081 | 0.0117 | 0.0173 | 0.0229 | 63% |
| Ni–I | 2.769 | 1 | 0.0033 | 0.0048 | 0.0082 | 0.0119 | 0.0176 | 0.0233 | 62% |
| Ni–I | 2.773 | 1 | 0.0033 | 0.0050 | 0.0085 | 0.0124 | 0.0183 | 0.0243 | 62% |
| Ni–I | 2.773 | 1 | 0.0033 | 0.0050 | 0.0085 | 0.0124 | 0.0183 | 0.0243 | 62% |
| Zn–I | 2.595 | 1 | 0.0022 | 0.0026 | 0.0039 | 0.0055 | 0.0081 | 0.0106 | 91% |
| Zn–I | 2.595 | 1 | 0.0022 | 0.0026 | 0.0039 | 0.0055 | 0.0081 | 0.0106 | 91% |
| Zn–I | 2.597 | 1 | 0.0022 | 0.0026 | 0.0040 | 0.0056 | 0.0081 | 0.0107 | 90% |
| Zn–I | 2.597 | 1 | 0.0022 | 0.0026 | 0.0040 | 0.0056 | 0.0081 | 0.0107 | 90% |
| Zn–I | 2.608 | 1 | 0.0022 | 0.0027 | 0.0041 | 0.0057 | 0.0083 | 0.0110 | 86% |
| Zn–I | 2.608 | 1 | 0.0022 | 0.0027 | 0.0041 | 0.0057 | 0.0084 | 0.0110 | 86% |
| Zn–I | 2.609 | 1 | 0.0022 | 0.0027 | 0.0041 | 0.0058 | 0.0084 | 0.0111 | 86% |
| Zn–I | 2.609 | 1 | 0.0022 | 0.0027 | 0.0041 | 0.0058 | 0.0085 | 0.0112 | 86% |
| Zn–I | 2.609 | 1 | 0.0022 | 0.0027 | 0.0041 | 0.0058 | 0.0085 | 0.0112 | 86% |
| Zn–I | 2.609 | 1 | 0.0022 | 0.0027 | 0.0041 | 0.0058 | 0.0084 | 0.0111 | 86% |
| Zn–I | 2.611 | 1 | 0.0022 | 0.0027 | 0.0042 | 0.0059 | 0.0086 | 0.0113 | 86% |
| Zn–I | 2.611 | 1 | 0.0022 | 0.0027 | 0.0042 | 0.0059 | 0.0086 | 0.0113 | 86% |
| Zn–I | 2.613 | 1 | 0.0023 | 0.0027 | 0.0042 | 0.0060 | 0.0087 | 0.0115 | 86% |
| Zn–I | 2.613 | 1 | 0.0023 | 0.0027 | 0.0042 | 0.0060 | 0.0087 | 0.0115 | 86% |
| Zn–I | 2.615 | 1 | 0.0023 | 0.0028 | 0.0043 | 0.0060 | 0.0088 | 0.0116 | 86% |
| Zn–I | 2.615 | 1 | 0.0023 | 0.0028 | 0.0043 | 0.0060 | 0.0088 | 0.0116 | 86% |

Where a shell is narrow, a measurement sees its thermal σ² and the static variance of its lengths added together. By kind, and split at any gap of over 0.2 Å, these are:

| Pair | Contacts in the primitive cell | Mean length (Å) | Static variance (Å²) | Thermal σ² at 20 K (Å²) | At 300 K | Range of lengths (Å) | Range of σ² at 300 K |
| --- | --- | --- | --- | --- | --- | --- | --- |
| Fe–I | 24 | 2.818 | 0.0001 | 0.0032 | 0.0111 | 2.799 to 2.838 | 0.0099 to 0.0128 |
| Ni–I | 24 | 2.757 | 0.0001 | 0.0031 | 0.0111 | 2.742 to 2.773 | 0.0099 to 0.0124 |
| Zn–I | 16 | 2.607 | 0.0000 | 0.0022 | 0.0058 | 2.595 to 2.615 | 0.0055 to 0.0060 |

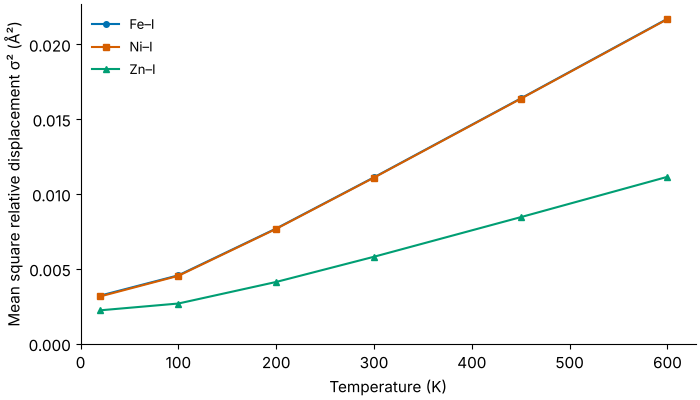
The mean σ² of each kind of near contact in F2. A stiff bond has a small value that rises slowly.

#### Pair distribution

Every pair within 13.5 Å adds a Gaussian of variance σ² at its distance. With ρᵢⱼ(r) the pairs of two elements per Å and per atom, each counted from both of its atoms, ρ the atoms per Å³ and w an element's weight, G(r) = Σ wᵢ·wⱼ·ρᵢⱼ(r)/(⟨w⟩²·r) − 4πr·ρ. Here ρ = 1/32.755. For X-rays w is taken as the atomic number, and for neutrons it is the natural element's scattering length in pymatgen's table. At 300 K, in 1/Å²:

| r (Å) | X-rays | neutrons |
| --- | --- | --- |
| 1.20 | −0.46 | −0.46 |
| 1.30 | −0.50 | −0.50 |
| 1.40 | −0.54 | −0.54 |
| 1.50 | −0.58 | −0.58 |
| 1.60 | −0.61 | −0.61 |
| 1.70 | −0.65 | −0.65 |
| 1.80 | −0.69 | −0.69 |
| 1.90 | −0.73 | −0.73 |
| 2.00 | −0.77 | −0.77 |
| 2.10 | −0.81 | −0.81 |
| 2.20 | −0.84 | −0.84 |
| 2.30 | −0.88 | −0.88 |
| 2.40 | −0.88 | −0.87 |
| 2.50 | −0.31 | −0.28 |
| 2.60 | 1.05 | 1.48 |
| 2.70 | 1.51 | 3.00 |
| 2.80 | 1.43 | 3.41 |
| 2.90 | 0.28 | 1.40 |
| 3.00 | −0.80 | −0.52 |
| 3.10 | −1.15 | −1.12 |
| 3.20 | −1.23 | −1.22 |
| 3.30 | −1.27 | −1.27 |
| 3.40 | −1.30 | −1.30 |
| 3.50 | −1.31 | −1.33 |
| 3.60 | −1.13 | −1.24 |
| 3.70 | −0.28 | −0.68 |
| 3.80 | 1.56 | 0.80 |
| 3.90 | 3.52 | 2.84 |
| 4.00 | 4.21 | 3.79 |
| 4.10 | 3.30 | 2.68 |
| 4.20 | 1.78 | 0.85 |
| 4.30 | 0.53 | −0.34 |
| 4.40 | −0.34 | −0.92 |
| 4.50 | −0.86 | −1.14 |
| 4.60 | −0.93 | −0.94 |
| 4.70 | −0.55 | −0.25 |
| 4.80 | −0.04 | 0.59 |
| 4.90 | 0.06 | 0.79 |
| 5.00 | −0.39 | 0.13 |
| 5.10 | −0.98 | −0.73 |
| 5.20 | −1.34 | −1.23 |
| 5.30 | −1.39 | −1.37 |
| 5.40 | −1.12 | −1.28 |
| 5.50 | −0.69 | −1.11 |
| 5.60 | −0.44 | −1.05 |
| 5.70 | −0.52 | −1.13 |
| 5.80 | −0.75 | −1.26 |
| 5.90 | −0.92 | −1.30 |
| 6.00 | −0.93 | −1.07 |
| 6.10 | −0.56 | −0.20 |
| 6.20 | 0.21 | 1.31 |
| 6.30 | 0.79 | 2.43 |
| 6.40 | 0.59 | 2.15 |
| 6.50 | −0.08 | 0.95 |
| 6.60 | −0.38 | 0.04 |
| 6.70 | 0.30 | 0.13 |
| 6.80 | 1.75 | 1.09 |
| 6.90 | 2.80 | 1.92 |
| 7.00 | 2.53 | 1.64 |
| 7.10 | 1.29 | 0.50 |
| 7.20 | 0.01 | −0.61 |
| 7.30 | −0.75 | −1.21 |
| 7.40 | −1.02 | −1.38 |
| 7.50 | −1.04 | −1.37 |
| 7.60 | −1.02 | −1.30 |
| 7.70 | −0.92 | −1.11 |
| 7.80 | −0.52 | −0.56 |
| 7.90 | 0.18 | 0.28 |
| 8.00 | 0.65 | 0.78 |

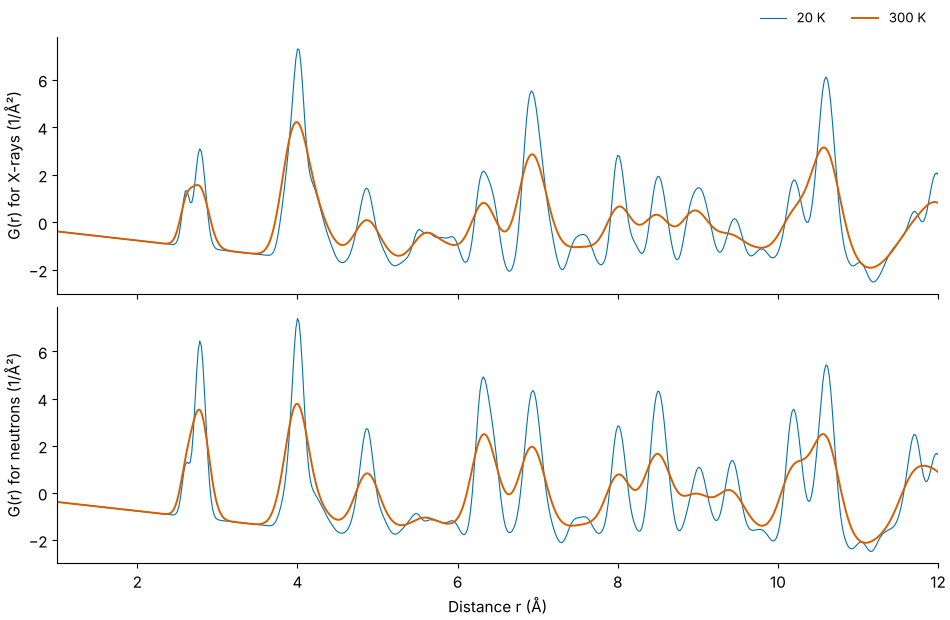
The reduced pair distribution function of F2 at 20 and 300 K, weighted for X-rays and for neutrons. The peaks' widths come from harmonic vibration alone, with no instrument's blur.

#### Kinetic energies and isotopes

An atom's kinetic energy K is half of its share of every mode's energy, and its mean force constant is its mass times its mean square angular frequency. K exceeds the classical 3kT/2 by an amount that, when hot, goes as the force constant over the mass, so among one element's sites the stiffest draws the heavy isotopes most. Modes too soft to count elsewhere are given their classical energy here. For a nominal isotope one unit heavier than the element's mean mass m, whether or not it has one, ln β = (K/kT − 3/2)/(m + 1), to first order in the mass. For the first site below at 300 K that is (40.218/25.852 − 1.5)/(55.84 + 1) = 0.98×10⁻³. Between two phases at equilibrium the difference of their 1000 ln β is the vibrational part of the fractionation, per thousand. In the heaviest elements the nucleus's size matters more.

| Element | Atoms | Nearest neighbour (Å) | K at 20 K (meV) | K at 300 K | K at 600 K | Force constant (N/m) | 1000 ln β at 300 K | At 600 K |
| --- | --- | --- | --- | --- | --- | --- | --- | --- |
| Fe | 1 | 2.802 | 12.433 | 40.218 | 78.281 | 64 | 0.98 | 0.25 |
| Fe | 1 | 2.799 | 12.713 | 40.274 | 78.309 | 67 | 1.02 | 0.26 |
| Fe | 1 | 2.804 | 12.412 | 40.213 | 78.278 | 64 | 0.98 | 0.25 |
| Fe | 1 | 2.809 | 12.528 | 40.237 | 78.291 | 65 | 0.99 | 0.25 |
| Ni | 1 | 2.745 | 12.846 | 40.268 | 78.306 | 70 | 0.97 | 0.24 |
| Ni | 1 | 2.742 | 13.127 | 40.333 | 78.339 | 73 | 1.01 | 0.25 |
| Ni | 1 | 2.749 | 13.077 | 40.327 | 78.336 | 73 | 1.00 | 0.25 |
| Ni | 1 | 2.743 | 12.873 | 40.274 | 78.309 | 70 | 0.97 | 0.24 |
| Zn | 1 | 2.595 | 13.492 | 40.597 | 78.474 | 95 | 1.06 | 0.27 |
| Zn | 1 | 2.597 | 13.495 | 40.598 | 78.475 | 96 | 1.06 | 0.27 |
| Zn | 1 | 2.595 | 13.492 | 40.597 | 78.474 | 95 | 1.06 | 0.27 |
| Zn | 1 | 2.597 | 13.494 | 40.598 | 78.475 | 96 | 1.06 | 0.27 |
| I | 1 | 2.752 | 8.448 | 39.454 | 77.896 | 68 | 0.20 | 0.05 |
| I | 1 | 2.809 | 8.253 | 39.425 | 77.881 | 65 | 0.20 | 0.05 |
| I | 1 | 2.611 | 8.162 | 39.524 | 77.932 | 76 | 0.23 | 0.06 |
| I | 1 | 2.743 | 8.422 | 39.445 | 77.891 | 67 | 0.20 | 0.05 |
| I | 1 | 2.749 | 8.379 | 39.434 | 77.885 | 66 | 0.20 | 0.05 |
| I | 1 | 2.745 | 8.499 | 39.457 | 77.897 | 69 | 0.21 | 0.05 |
| I | 1 | 2.761 | 8.334 | 39.436 | 77.886 | 67 | 0.20 | 0.05 |
| I | 1 | 2.609 | 8.243 | 39.538 | 77.938 | 77 | 0.23 | 0.06 |
| I | 1 | 2.595 | 8.177 | 39.522 | 77.931 | 76 | 0.23 | 0.06 |
| I | 1 | 2.597 | 8.177 | 39.521 | 77.930 | 75 | 0.22 | 0.06 |
| I | 1 | 2.742 | 8.297 | 39.423 | 77.880 | 65 | 0.20 | 0.05 |
| I | 1 | 2.752 | 8.185 | 39.412 | 77.874 | 64 | 0.19 | 0.05 |
| I | 1 | 2.752 | 8.452 | 39.455 | 77.896 | 68 | 0.20 | 0.05 |
| I | 1 | 2.749 | 8.319 | 39.433 | 77.885 | 66 | 0.20 | 0.05 |
| I | 1 | 2.615 | 8.065 | 39.505 | 77.922 | 74 | 0.22 | 0.06 |
| I | 1 | 2.745 | 8.390 | 39.439 | 77.888 | 67 | 0.20 | 0.05 |
| I | 1 | 2.768 | 8.327 | 39.430 | 77.883 | 66 | 0.20 | 0.05 |
| I | 1 | 2.745 | 8.496 | 39.457 | 77.897 | 69 | 0.21 | 0.05 |
| I | 1 | 2.762 | 8.302 | 39.430 | 77.883 | 66 | 0.20 | 0.05 |
| I | 1 | 2.613 | 8.145 | 39.519 | 77.929 | 75 | 0.22 | 0.06 |
| I | 1 | 2.595 | 8.177 | 39.522 | 77.931 | 76 | 0.23 | 0.06 |
| I | 1 | 2.597 | 8.177 | 39.521 | 77.930 | 75 | 0.22 | 0.06 |
| I | 1 | 2.773 | 8.188 | 39.411 | 77.874 | 64 | 0.19 | 0.05 |
| I | 1 | 2.814 | 8.084 | 39.399 | 77.868 | 63 | 0.19 | 0.05 |

### Limits

As a test, six supercells were drawn from the harmonic phonons' own distribution of displacements, with zero-point motion. This is the rms force that the harmonic constants miss in them, as a share of the whole, at the first of 100, 300 and 600 K where it passes 40%. A large share need not shift an element's mean frequency much.

| T (K) | All atoms of F2 | Fe | Ni | Zn | I |
| --- | --- | --- | --- | --- | --- |
| 600 | 43% | 44% | 50% | 40% | 42% |

The motion is harmonic, so the peaks are symmetric. These values have no error bar of their own. The potential has no spins, so magnetic order, its heat capacity and its coupling to the lattice are left out. In F2 43% of the rms force at 600 K isn't harmonic, so its values at that temperature and above are rough. No separate long-range electric term is added to the phonons, so the splitting of longitudinal from transverse optical modes is missing at Γ and rough near it.

## Molecular dynamics of ZnFeNiI6, polymorph F2

Classical molecular dynamics in a learned interatomic potential, by velocity Verlet with stochastic rescaling of the velocities and of the cell, which sample the constant-temperature, constant-pressure ensemble. It asks whether the structure survives heat, where it melts, and how its atoms move. The nuclei are classical, which overstates the heat capacity and the expansion of light or stiffly bound atoms near room temperature, and understates their motion. The potential has no explicit electrons or spins. The runs last tens of picoseconds in small boxes, so surviving them shows that nothing happens quickly, and says nothing of slow decomposition.

Polymorph F2 has several orderings. Only F2-18 was run, and it stands for orderings that have 80% of the weight at 300 K. No run is long enough for the orderings to come to equilibrium, so each keeps the one that it began with unless atoms are seen to move.

### The box

Relaxed again in the learned potential, the cell has 36 atoms, with a = 7.972, b = 7.973 and c = 21.463 Å, α = 88.0°, β = 82.6° and γ = 60.7°. Its volume is 32.763 Å³ per atom, 1.9% less than in r²SCAN+rVV10. This is the smallest cell with its shortest edges, and all directions below refer to it.

| Atom | Element | x | y | z |
| --- | --- | --- | --- | --- |
| 1 | Fe | 0.7315 | 0.0727 | 0.6863 |
| 2 | Fe | 0.9415 | 0.4406 | 0.9977 |
| 3 | Fe | 0.2311 | 0.5729 | 0.6864 |
| 4 | Fe | 0.7315 | 0.5736 | 0.6874 |
| 5 | Ni | 0.4421 | 0.4415 | 0.9986 |
| 6 | Ni | 0.4417 | 0.9408 | 0.9979 |
| 7 | Ni | 0.2314 | 0.0734 | 0.6872 |
| 8 | Ni | 0.9420 | 0.9415 | 0.9987 |
| 9 | Zn | 0.5071 | 0.7006 | 0.3916 |
| 10 | Zn | 0.7963 | 0.9408 | 0.2910 |
| 11 | Zn | 0.0061 | 0.2017 | 0.3916 |
| 12 | Zn | 0.2958 | 0.4413 | 0.2910 |
| 13 | I | 0.4245 | 0.7406 | 0.6135 |
| 14 | I | 0.5342 | 0.4136 | 0.7628 |
| 15 | I | 0.1617 | 0.8879 | 0.4549 |
| 16 | I | 0.1406 | 0.0931 | 0.9257 |
| 17 | I | 0.6375 | 0.1012 | 0.9276 |
| 18 | I | 0.7422 | 0.7877 | 0.0700 |
| 19 | I | 0.5285 | 0.9182 | 0.7610 |
| 20 | I | 0.5010 | 0.1145 | 0.2278 |
| 21 | I | 0.4908 | 0.6271 | 0.2763 |
| 22 | I | 0.6892 | 0.8905 | 0.4064 |
| 23 | I | 0.2478 | 0.7824 | 0.0695 |
| 24 | I | 0.4239 | 0.2286 | 0.6120 |
| 25 | I | 0.9355 | 0.2298 | 0.6134 |
| 26 | I | 0.0377 | 0.9166 | 0.7606 |
| 27 | I | 0.6618 | 0.3887 | 0.4562 |
| 28 | I | 0.6302 | 0.6040 | 0.9255 |
| 29 | I | 0.1407 | 0.6043 | 0.9259 |
| 30 | I | 0.2527 | 0.2774 | 0.0699 |
| 31 | I | 0.0392 | 0.4072 | 0.7612 |
| 32 | I | 0.0030 | 0.6158 | 0.2264 |
| 33 | I | 0.9896 | 0.1283 | 0.2763 |
| 34 | I | 0.1884 | 0.3913 | 0.4064 |
| 35 | I | 0.7437 | 0.2797 | 0.0714 |
| 36 | I | 0.9278 | 0.7309 | 0.6096 |

It was repeated 3×2×1 times, which gives 216 atoms and a box 13.9 Å wide at its narrowest. The time step was 3 fs, set by the lightest atom.

### Heating until it flows

Three independent runs began at 100 K and were heated at 20 K/ps at zero pressure, with the cell free to change size and shape. The first run's table has every element. Each row is a mean over 2 ps. An element's order is the projection of its 20 strongest Bragg amplitudes on those of the crystal at rest, Re Σ F(hkl) F₀(hkl)* / Σ |F₀(hkl)|². Vibration lowers it gently, and melting takes it to 0. Its move is the mean squared shift, in Å², of its atoms' mean positions since two rows before. The order counts as lost from where its mean over the atoms stays under 0.25, which sliding layers or turning groups can bring about too. The box flows from where every element's move stays over 1.5 Å².

| T (K) | Enthalpy (meV/atom) | V (Å³/atom) | Fe order | Ni order | Zn order | I order | Mean order | Fe move | Ni move | Zn move | I move |
| --- | --- | --- | --- | --- | --- | --- | --- | --- | --- | --- | --- |
| 120 | 0.0 | 32.879 | 0.99 | 0.99 | 0.99 | 0.99 | 0.99 | 0.00 | 0.00 | 0.00 | 0.00 |
| 160 | 9.3 | 32.937 | 0.99 | 0.99 | 0.98 | 0.97 | 0.98 | 0.00 | 0.00 | 0.00 | 0.00 |
| 199 | 19.3 | 33.062 | 0.98 | 0.98 | 0.98 | 0.96 | 0.97 | 0.00 | 0.00 | 0.00 | 0.00 |
| 239 | 30.5 | 33.205 | 0.98 | 0.98 | 0.97 | 0.96 | 0.96 | 0.00 | 0.00 | 0.00 | 0.00 |
| 279 | 39.8 | 33.176 | 0.97 | 0.98 | 0.97 | 0.96 | 0.96 | 0.00 | 0.00 | 0.00 | 0.00 |
| 319 | 49.5 | 32.917 | 0.97 | 0.98 | 0.96 | 0.96 | 0.96 | 0.00 | 0.00 | 0.00 | 0.00 |
| 358 | 62.1 | 33.171 | 0.96 | 0.97 | 0.96 | 0.95 | 0.95 | 0.00 | 0.00 | 0.00 | 0.00 |
| 398 | 71.5 | 33.634 | 0.96 | 0.96 | 0.96 | 0.92 | 0.93 | 0.00 | 0.00 | 0.00 | 0.01 |
| 438 | 86.7 | 34.029 | 0.95 | 0.95 | 0.94 | 0.89 | 0.91 | 0.01 | 0.01 | 0.00 | 0.01 |
| 478 | 94.4 | 34.317 | 0.93 | 0.94 | 0.94 | 0.87 | 0.89 | 0.00 | 0.00 | 0.01 | 0.01 |
| 518 | 110.0 | 34.476 | 0.92 | 0.94 | 0.93 | 0.86 | 0.89 | 0.02 | 0.02 | 0.00 | 0.01 |
| 557 | 115.9 | 34.441 | 0.91 | 0.94 | 0.91 | 0.86 | 0.88 | 0.02 | 0.01 | 0.01 | 0.02 |
| 597 | 129.4 | 34.438 | 0.93 | 0.93 | 0.90 | 0.87 | 0.89 | 0.01 | 0.02 | 0.02 | 0.02 |
| 637 | 139.3 | 34.691 | 0.91 | 0.91 | 0.91 | 0.83 | 0.86 | 0.01 | 0.01 | 0.01 | 0.01 |
| 677 | 155.1 | 34.366 | 0.90 | 0.89 | 0.91 | 0.84 | 0.86 | 0.02 | 0.03 | 0.08 | 0.05 |
| 716 | 164.5 | 34.079 | 0.89 | 0.92 | 0.90 | 0.85 | 0.87 | 0.05 | 0.02 | 0.11 | 0.06 |
| 756 | 176.4 | 34.004 | 0.89 | 0.92 | 0.91 | 0.87 | 0.88 | 0.02 | 0.02 | 0.07 | 0.04 |
| 796 | 182.5 | 34.229 | 0.89 | 0.90 | 0.91 | 0.86 | 0.88 | 0.01 | 0.01 | 0.13 | 0.06 |
| 836 | 202.9 | 34.795 | 0.89 | 0.89 | 0.89 | 0.82 | 0.84 | 0.02 | 0.03 | 0.08 | 0.04 |
| 876 | 210.8 | 35.719 | 0.84 | 0.71 | 0.72 | 0.70 | 0.72 | 0.09 | 0.22 | 0.30 | 0.19 |
| 915 | 225.3 | 35.384 | 0.82 | 0.73 | 0.60 | 0.67 | 0.69 | 0.10 | 0.18 | 0.48 | 0.23 |
| 955 | 230.7 | 35.359 | 0.84 | 0.74 | 0.73 | 0.70 | 0.73 | 0.02 | 0.01 | 0.04 | 0.02 |
| 995 | 240.2 | 35.781 | 0.81 | 0.64 | 0.51 | 0.63 | 0.64 | 0.03 | 0.05 | 0.06 | 0.05 |
| 1035 | 250.3 | 36.464 | 0.82 | 0.78 | 0.71 | 0.69 | 0.72 | 0.04 | 0.04 | 0.09 | 0.04 |
| 1074 | 280.9 | 35.991 | 0.74 | 0.67 | 0.83 | 0.67 | 0.69 | 0.08 | 0.08 | 0.92 | 0.32 |
| 1114 | 290.3 | 35.703 | 0.76 | 0.71 | 0.70 | 0.68 | 0.70 | 0.32 | 0.22 | 0.07 | 0.05 |
| 1154 | 302.6 | 36.109 | 0.70 | 0.47 | 0.65 | 0.57 | 0.58 | 0.11 | 0.13 | 0.38 | 0.16 |
| 1194 | 324.6 | 36.197 | 0.77 | 0.68 | 0.66 | 0.64 | 0.66 | 0.37 | 0.31 | 0.08 | 0.07 |
| 1234 | 324.1 | 36.073 | 0.73 | 0.55 | 0.66 | 0.60 | 0.61 | 0.07 | 0.09 | 0.12 | 0.07 |
| 1273 | 375.5 | 36.558 | 0.66 | 0.63 | 0.52 | 0.59 | 0.59 | 0.14 | 0.15 | 0.49 | 0.07 |
| 1313 | 388.3 | 37.698 | 0.58 | 0.45 | 0.40 | 0.46 | 0.47 | 0.33 | 0.60 | 1.64 | 0.23 |
| 1353 | 416.5 | 38.942 | 0.56 | 0.49 | 0.32 | 0.46 | 0.46 | 0.60 | 2.96 | 2.93 | 0.51 |
| 1393 | 481.7 | 40.931 | 0.13 | 0.17 | 0.22 | 0.15 | 0.16 | 5.32 | 3.48 | 7.43 | 2.07 |
| 1433 | 515.3 | 42.524 | 0.09 | 0.04 | 0.11 | 0.02 | 0.04 | 13.96 | 14.05 | 9.27 | 8.79 |
| 1472 | 528.8 | 44.789 | 0.03 | 0.04 | 0.05 | 0.00 | 0.01 | 16.25 | 18.73 | 13.30 | 12.11 |
| 1512 | 552.9 | 46.757 | 0.00 | 0.03 | 0.07 | 0.01 | 0.01 | 19.91 | 13.95 | 15.54 | 12.75 |
| 1552 | 582.1 | 48.448 | 0.05 | 0.03 | 0.07 | 0.00 | 0.01 | 16.86 | 19.54 | 25.02 | 15.98 |

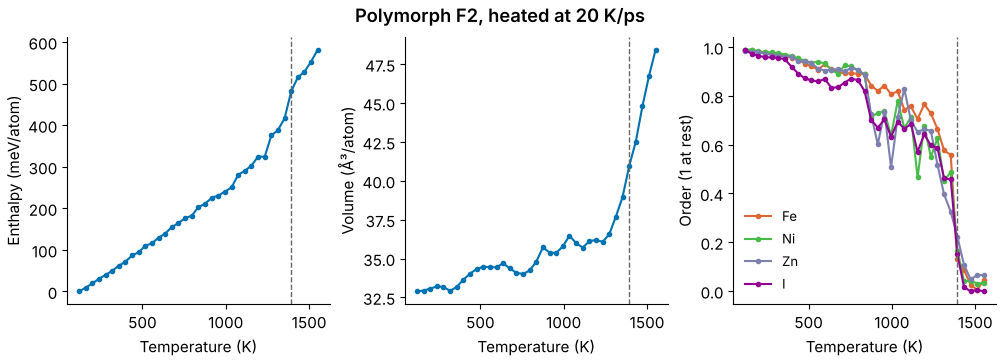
The enthalpy (from the first point), volume and each element's order as polymorph F2 is heated at 20 K/ps in the learned potential. The dashed line, at 1393 K, is where the order's mean over the atoms falls under 0.25 for good.

Heated at 20 K/ps, the crystal lost its order at about 1393 K and flowed from there. A perfect crystal with no surface superheats at this rate, so it would melt below where it flowed.

Another run, with the order's mean over the atoms, and the least move among the elements:

| T (K) | Enthalpy (meV/atom) | V (Å³/atom) | Mean order | Move |
| --- | --- | --- | --- | --- |
| 120 | 0.0 | 32.922 | 0.99 | 0.00 |
| 160 | 11.6 | 33.032 | 0.98 | 0.00 |
| 199 | 20.8 | 33.201 | 0.97 | 0.00 |
| 239 | 33.1 | 33.150 | 0.96 | 0.00 |
| 279 | 40.0 | 32.860 | 0.96 | 0.00 |
| 319 | 54.2 | 32.901 | 0.95 | 0.00 |
| 358 | 60.7 | 33.051 | 0.94 | 0.00 |
| 398 | 76.9 | 33.427 | 0.93 | 0.00 |
| 438 | 85.2 | 33.855 | 0.93 | 0.00 |
| 478 | 102.6 | 34.082 | 0.91 | 0.01 |
| 518 | 108.9 | 34.069 | 0.91 | 0.00 |
| 557 | 115.6 | 34.092 | 0.90 | 0.01 |
| 597 | 131.4 | 34.025 | 0.89 | 0.01 |
| 637 | 140.7 | 34.430 | 0.89 | 0.00 |
| 677 | 148.7 | 34.606 | 0.88 | 0.01 |
| 716 | 163.5 | 34.903 | 0.86 | 0.01 |
| 756 | 170.8 | 34.684 | 0.84 | 0.02 |
| 796 | 190.5 | 34.554 | 0.82 | 0.03 |
| 836 | 192.8 | 34.566 | 0.84 | 0.05 |
| 876 | 209.6 | 35.377 | 0.82 | 0.03 |
| 915 | 219.5 | 35.580 | 0.81 | 0.02 |
| 955 | 232.5 | 35.450 | 0.81 | 0.08 |
| 995 | 245.7 | 35.549 | 0.81 | 0.02 |
| 1035 | 245.9 | 35.548 | 0.79 | 0.04 |
| 1074 | 279.4 | 36.071 | 0.66 | 0.05 |
| 1114 | 288.7 | 36.184 | 0.44 | 0.05 |
| 1154 | 300.2 | 36.981 | 0.35 | 0.09 |
| 1194 | 322.4 | 36.521 | 0.63 | 0.72 |
| 1234 | 343.1 | 37.396 | 0.60 | 0.29 |
| 1273 | 358.8 | 38.597 | 0.52 | 0.12 |
| 1313 | 414.6 | 40.592 | 0.27 | 0.56 |
| 1353 | 452.5 | 42.154 | 0.19 | 1.11 |
| 1393 | 490.7 | 43.373 | 0.08 | 4.98 |
| 1433 | 531.4 | 45.987 | 0.04 | 8.98 |
| 1472 | 543.2 | 47.167 | 0.03 | 10.17 |
| 1512 | 538.9 | 47.629 | 0.02 | 12.02 |
| 1552 | 578.7 | 49.385 | 0.01 | 15.47 |

Another run, with the order's mean over the atoms, and the least move among the elements:

| T (K) | Enthalpy (meV/atom) | V (Å³/atom) | Mean order | Move |
| --- | --- | --- | --- | --- |
| 120 | 0.0 | 33.059 | 0.98 | 0.00 |
| 160 | 9.9 | 32.995 | 0.98 | 0.00 |
| 199 | 20.1 | 32.896 | 0.98 | 0.00 |
| 239 | 31.0 | 33.209 | 0.96 | 0.00 |
| 279 | 43.8 | 33.147 | 0.96 | 0.00 |
| 319 | 53.8 | 33.024 | 0.95 | 0.00 |
| 358 | 63.8 | 33.015 | 0.95 | 0.00 |
| 398 | 71.7 | 33.216 | 0.94 | 0.00 |
| 438 | 79.9 | 33.416 | 0.94 | 0.00 |
| 478 | 97.1 | 33.861 | 0.93 | 0.00 |
| 518 | 104.1 | 33.928 | 0.91 | 0.01 |
| 557 | 113.6 | 34.091 | 0.89 | 0.00 |
| 597 | 127.2 | 33.915 | 0.76 | 0.05 |
| 637 | 142.4 | 34.032 | 0.82 | 0.02 |
| 677 | 160.2 | 34.190 | 0.86 | 0.01 |
| 716 | 169.6 | 34.335 | 0.86 | 0.01 |
| 756 | 172.3 | 34.233 | 0.77 | 0.01 |
| 796 | 179.1 | 33.873 | 0.76 | 0.03 |
| 836 | 198.3 | 34.118 | 0.68 | 0.01 |
| 876 | 194.3 | 34.061 | 0.79 | 0.03 |
| 915 | 213.8 | 34.430 | 0.70 | 0.05 |
| 955 | 234.2 | 35.192 | 0.77 | 0.02 |
| 995 | 254.5 | 35.808 | 0.71 | 0.04 |
| 1035 | 259.2 | 35.779 | 0.67 | 0.04 |
| 1074 | 270.0 | 36.068 | 0.72 | 0.09 |
| 1114 | 298.5 | 36.085 | 0.60 | 0.09 |
| 1154 | 306.3 | 36.489 | 0.67 | 0.11 |
| 1194 | 311.4 | 36.215 | 0.65 | 0.32 |
| 1234 | 319.1 | 36.483 | 0.59 | 0.08 |
| 1273 | 357.2 | 36.913 | 0.67 | 0.15 |
| 1313 | 388.7 | 38.100 | 0.58 | 0.41 |
| 1353 | 422.4 | 38.156 | 0.49 | 0.51 |
| 1393 | 451.6 | 39.555 | 0.45 | 0.74 |
| 1433 | 480.9 | 41.270 | 0.20 | 1.98 |
| 1472 | 524.6 | 43.720 | 0.03 | 7.98 |
| 1512 | 549.3 | 45.780 | 0.02 | 9.11 |
| 1552 | 562.3 | 46.610 | 0.02 | 9.79 |
| 1592 | 592.5 | 47.757 | 0.02 | 14.40 |

Read in the same way, the runs give:

| Run | Order lost (K) | Flows (K) |
| --- | --- | --- |
| 1 | 1393 | 1393 |
| 2 | 1353 | 1393 |
| 3 | 1433 | 1433 |

Over 3 independent heating runs the order was lost at 1393 ± 23 K. That error is the runs' scatter, and leaves out the potential's own. It is the standard error of the mean, or half the step between rows if that is larger.

### The crystal beside its own melt

A second copy of the box was melted, and cooled to 960 K. That melt and the crystal were each followed there for 8 ps at zero pressure. The enthalpy is from the crystal at rest. Errors are from five blocks, and are doubled, since blocks so short are correlated.

|  | Enthalpy (meV/atom) | V (Å³/atom) |
| --- | --- | --- |
| Crystal | 268.3 ± 7.6 | 36.432 ± 0.300 |
| Melt | 415.2 ± 3.8 | 49.918 ± 1.185 |

So the heat of melting at that temperature is 415.2 − 268.3 = 147 ± 9 meV per atom, and the volume changes by 49.918/36.432 − 1 = 37%. A melt that is thick at that temperature may not have had time to settle, which those errors leave out.

A surface takes away the barrier to melting, so such a melt was stacked on a slab of the crystal 44.8 Å thick, cut across the c axis where that leaves the least dipole. That gave 648 atoms, 76.1 Å long, with two interfaces of 341 Å². Copies settled for 4 ps at each temperature and then ran for 40 ps at zero pressure. Melting takes up heat and freezing gives it out, so the enthalpy shows which side grows. The table has it in meV per atom, from the mean of each run's first three values.

| Time (ps) | 780 K | 880 K | 970 K | 1070 K | 1170 K | 1270 K |
| --- | --- | --- | --- | --- | --- | --- |
| 1 | 1.7 | -3.4 | 0.9 | 1.1 | -8.0 | -1.9 |
| 3 | -0.3 | 0.1 | 2.0 | 2.0 | -0.2 | -1.5 |
| 5 | -1.4 | 3.2 | -2.9 | -3.1 | 8.2 | 3.3 |
| 7 | -7.0 | 1.6 | -5.5 | -0.6 | 3.9 | 20.0 |
| 9 | -6.7 | 1.7 | -2.9 | -5.0 | 3.0 | 23.8 |
| 11 | -5.9 | 4.7 | 6.1 | -5.4 | -0.8 | 30.7 |
| 13 | -8.7 | -3.6 | -3.7 | -2.6 | 6.7 | 38.4 |
| 15 | -11.3 | 0.1 | -0.4 | 3.7 | 11.0 | 57.2 |
| 17 | -4.6 | -2.1 | -2.7 | 5.3 | 0.2 | 50.5 |
| 19 | -5.5 | -1.5 | -5.7 | 2.9 | 18.9 | 61.0 |
| 21 | -3.3 | -2.4 | 1.2 | 0.6 | 22.9 | 70.0 |
| 23 | -4.7 | -7.9 | 4.9 | -8.4 | 10.4 | 75.7 |
| 25 | -5.7 | -7.3 | -3.3 | -6.0 | 23.5 | 75.3 |
| 27 | -5.8 | -5.3 | 7.9 | -1.9 | 25.2 | 87.5 |
| 29 | -11.0 | 5.6 | -4.6 | -2.9 | 29.0 | 82.0 |
| 31 | -7.7 | 0.6 | 2.1 | -8.4 | 31.9 | 89.6 |
| 33 | -3.1 | -6.2 | 0.9 | -1.5 | 38.2 | 85.0 |
| 35 | -3.1 | -9.0 | 3.7 | 6.6 | 42.5 | 90.3 |
| 37 | -3.9 | -6.8 | -0.2 | 2.3 | 51.8 | 88.2 |
| 39 | -4.9 | -5.0 | -4.8 | -5.2 | 55.8 | 91.5 |

The mean of the last three values, over the heat of melting of 147 meV per atom, is the run's rise, which is about the share of the box that melted between those times. It misses what melted sooner, so it can be small in a hot run whose slab has gone. Its error is from the scatter between successive values, taken 1.6 times since they are correlated. The table also gives the share of each element's atoms in the slab that ended within 1.5 Å of where they began, and the share of the melt's atoms within 0.7 Å of the crystal's lattice, carried on beyond its faces, at the start and at the end. A run melts if its rise is over 6% and over twice its error. If instead no element kept 30% of its places, its slab counts as gone, by melting while it settled, provided that a colder run melted. Otherwise it has only left its places, as sliding would do too. It grows if half the melt ends on the lattice, or if the enthalpy fell by 6% and the share on the lattice rose by 10 points, since a cold melt also gives out heat by relaxing.

| T (K) | Rise (%) | Fe kept (%) | Ni kept (%) | Zn kept (%) | I kept (%) | Melt on the lattice (%) | Verdict |
| --- | --- | --- | --- | --- | --- | --- | --- |
| 780 | -3 ± 2 | 81 | 96 | 100 | 88 | 1 to 3 | steady |
| 880 | -5 ± 3 | 50 | 50 | 0 | 33 | 3 to 4 | steady |
| 970 | 0 ± 4 | 69 | 90 | 100 | 88 | 3 to 3 | steady |
| 1070 | 1 ± 3 | 88 | 62 | 65 | 82 | 3 to 3 | steady |
| 1170 | 34 ± 5 | 0 | 0 | 2 | 0 | 3 to 0 | melts |
| 1270 | 61 ± 4 | 0 | 0 | 0 | 1 | 2 to 4 | melts |

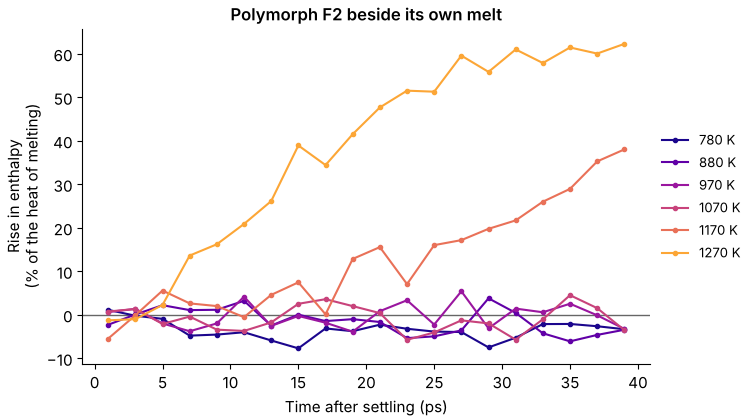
The enthalpy of a box of polymorph F2 and its melt against time, at 6 temperatures, from each run's start and as a share of the heat of melting. A rising line is melting, and a falling one is growth or a relaxing melt. A level line is a slab that neither melts nor grows, or one that has already gone.

Beside its own melt it melted from 1170 K, and at 1070 K did not clearly melt in 40 ps. It was never seen to grow, so the melting point may be well below 1170 K, and below runs in which the slab stood. A complex crystal grows far more slowly than it melts, and a slab this thin can melt a little below the bulk. This is melting to a liquid of the same composition, and a real sample may first split into other compounds, which takes longer than any of these runs.

### Runs at fixed temperatures

Independent runs began from the crystal at rest. Each settled for 10 ps and was measured for 20 ps at zero pressure, and then ran for 20 ps in its mean cell with a weak thermostat, so that the vibrations are undisturbed. The temperatures were chosen from the runs above. The enthalpy is measured from the crystal at rest, and errors are from five blocks.

| T set (K) | T found (K) | Enthalpy (meV/atom) | V (Å³/atom) | a (Å) | b (Å) | c (Å) | α (°) | β (°) | γ (°) |
| --- | --- | --- | --- | --- | --- | --- | --- | --- | --- |
| 300 | 298 | 79.0 ± 0.7 | 33.774 ± 0.035 | 7.994 ± 0.007 | 8.015 ± 0.002 | 21.963 ± 0.022 | 87.23 ± 0.23 | 82.08 ± 0.23 | 60.77 ± 0.06 |
| 500 | 506 | 135.9 ± 0.7 | 34.070 ± 0.128 | 8.082 ± 0.009 | 8.034 ± 0.010 | 21.852 ± 0.106 | 89.21 ± 0.34 | 83.41 ± 0.15 | 60.63 ± 0.12 |
| 700 | 702 | 190.8 ± 1.7 | 34.715 ± 0.161 | 8.055 ± 0.003 | 8.094 ± 0.011 | 22.395 ± 0.101 | 84.79 ± 0.59 | 79.75 ± 0.92 | 60.50 ± 0.16 |
| 875 | 874 | 241.4 ± 2.9 | 35.074 ± 0.097 | 8.112 ± 0.022 | 8.085 ± 0.010 | 22.110 ± 0.064 | 88.70 ± 0.33 | 83.61 ± 0.37 | 61.29 ± 0.13 |
| 1075 | 1079 | 307.3 ± 3.3 | 35.889 ± 0.175 | 8.158 ± 0.005 | 8.178 ± 0.016 | 22.381 ± 0.107 | 89.84 ± 0.59 | 84.08 ± 0.34 | 60.65 ± 0.16 |

A run that is still changing shows a drift. These are successive tenths of each measured stretch, as the enthalpy in meV per atom and V in Å³ per atom.

| Tenth | 300 K | 500 K | 700 K | 875 K | 1075 K |
| --- | --- | --- | --- | --- | --- |
| 1 | 76.7, 33.919 | 134.5, 33.697 | 188.7, 34.769 | 237.1, 34.986 | 314.5, 35.725 |
| 2 | 77.5, 33.650 | 139.7, 34.155 | 186.8, 34.680 | 239.7, 35.150 | 307.9, 35.425 |
| 3 | 79.2, 33.873 | 136.3, 34.552 | 185.2, 34.597 | 254.9, 35.443 | 313.2, 36.202 |
| 4 | 76.5, 33.614 | 131.1, 34.146 | 189.0, 34.392 | 245.4, 35.007 | 308.7, 35.870 |
| 5 | 76.7, 33.805 | 137.8, 33.564 | 188.8, 34.298 | 242.1, 35.238 | 288.3, 35.521 |
| 6 | 81.5, 33.981 | 136.7, 33.751 | 190.2, 34.357 | 228.3, 35.134 | 300.2, 35.448 |
| 7 | 83.1, 33.719 | 136.7, 34.000 | 191.8, 34.749 | 246.8, 35.471 | 299.4, 35.648 |
| 8 | 79.3, 33.818 | 136.4, 34.216 | 198.6, 34.751 | 245.3, 34.910 | 319.0, 36.122 |
| 9 | 79.4, 33.617 | 140.5, 34.386 | 201.0, 35.622 | 239.7, 34.627 | 308.6, 36.176 |
| 10 | 79.6, 33.745 | 129.5, 34.230 | 187.4, 34.939 | 234.5, 34.778 | 313.4, 36.749 |

Straight lines were put through the runs at 300, 500, 700, 875 and 1075 K. They take the two coldest runs, and further ones for as long as the framework stands, no element diffuses and the relaxed frame stays within 3 meV per atom of the coldest's (below). A line's slope is Σ (T − T̄) y / Σ (T − T̄)², where T is the temperature found and Σ (T − T̄)² = 372825 K². With y = ln V, the volume's expansion is 29.055/372825 = 78 ± 7 × 10⁻⁶/K. The same for a, b and c gives 23 ± 6, 24 ± 5 and 26 ± 15 × 10⁻⁶/K. With y the enthalpy in meV, the heat capacity is 108571/372825 = 0.2912 meV/K per atom, or 3.38 ± 0.07 k. The errors are from the blocks' errors, or from the points' scatter about the line where that is larger. These are means over that range with classical nuclei, and a classical harmonic crystal has exactly 3 k. Here Fe's order falls from 0.97 to 0.10, I's order falls from 0.92 to 0.44 and a part of the box shifted at 1075 K, so the slopes need not be those of the undisturbed crystal at 300 K.

### Whether it survives

The last frame of each run was relaxed at 0 K, cell and all. A crystal that only vibrated returns to its starting energy, one that gathered defects ends above it, and an end below it is a lower structure or distortion that this box can hold. The framework counts as standing if the order's mean over the atoms is over 0.2 and some element's is over 0.3.

| T (K) | Fe order | Ni order | Zn order | I order | Mean order | Relaxed energy (meV/atom) | Relaxed V (Å³/atom) | Atoms off their sites |
| --- | --- | --- | --- | --- | --- | --- | --- | --- |
| 300 | 0.97 | 0.98 | 0.96 | 0.92 | 0.94 | 0.0 | 32.778 | 0 |
| 500 | 0.94 | 0.95 | 0.94 | 0.89 | 0.91 | 0.0 | 32.757 | 0 |
| 700 | 0.40 | 0.60 | 0.89 | 0.58 | 0.60 | -0.4 | 32.716 | 24 Fe, 24 Ni, 48 I |
| 875 | 0.29 | 0.29 | 0.88 | 0.47 | 0.48 | -0.1 | 32.751 | 18 Fe, 6 Ni, 48 I |
| 1075 | 0.10 | 0.58 | 0.71 | 0.44 | 0.44 | -0.1 | 32.792 | 24 Fe, 24 Ni, 24 Zn, 120 I |

The framework stood for 50 ps at 300, 500, 700, 875 and 1075 K. Relaxed at 0 K, the last frame from 300 and 500 K returned to the starting structure. That from 1075 K ended level with the starting structure, with 192 atoms more than 0.7 Å from any starting site of their element, and 700 and 875 K gave such a state too. At 1075 K a fifth or more of every element lay over 0.7 Å from any starting site of that element once the last frame was relaxed, as when a layer or chain slides or a part of the box changes its form. Most Fe atoms were at some time over 1 Å from their first site at 700 and 875 K, though no D was resolved. Wide swings, groups that turn or tilt, and a few hops can each do that. Most Ni atoms were at some time over 1 Å from their first site at 700 and 875 K, though no D was resolved. Wide swings, groups that turn or tilt, and a few hops can each do that. Most I atoms were at some time over 1 Å from their first site at 700 and 875 K, though no D was resolved. Wide swings, groups that turn or tilt, and a few hops can each do that. No element's own diffusion was resolved while the framework stood.

### Thermal motion

The atoms' paths were followed over the last 40 ps of each run.

The mean squared displacement of Fe, in Å²:

| Time (ps) | 300 K | 500 K | 700 K | 875 K | 1075 K |
| --- | --- | --- | --- | --- | --- |
| 0.05 | 0.029 | 0.051 | 0.071 | 0.089 | 0.110 |
| 0.10 | 0.075 | 0.137 | 0.191 | 0.241 | 0.304 |
| 0.15 | 0.092 | 0.177 | 0.254 | 0.331 | 0.435 |
| 0.26 | 0.103 | 0.212 | 0.311 | 0.420 | 0.596 |
| 0.46 | 0.106 | 0.231 | 0.328 | 0.472 | 0.706 |
| 0.77 | 0.112 | 0.252 | 0.368 | 0.529 | 0.824 |
| 1.33 | 0.116 | 0.276 | 0.425 | 0.628 | 0.979 |
| 2.29 | 0.104 | 0.252 | 0.454 | 0.735 | 1.297 |
| 3.98 | 0.108 | 0.279 | 0.594 | 0.878 | 1.783 |
| 6.02 | 0.093 | 0.237 | 0.631 | 0.873 | 2.598 |
| 8.01 | 0.105 | 0.265 | 0.626 | 1.030 | 3.386 |
| 10.00 | 0.111 | 0.259 | 0.572 | 1.191 | 4.504 |
| 11.98 | 0.092 | 0.257 | 0.580 | 1.356 | 5.423 |
| 13.97 | 0.104 | 0.259 | 0.658 | 1.548 | 6.951 |
| 16.01 | 0.107 | 0.252 | 0.757 | 1.773 | 7.732 |

The mean squared displacement of Ni, in Å²:

| Time (ps) | 300 K | 500 K | 700 K | 875 K | 1075 K |
| --- | --- | --- | --- | --- | --- |
| 0.05 | 0.029 | 0.050 | 0.068 | 0.084 | 0.102 |
| 0.10 | 0.072 | 0.130 | 0.178 | 0.223 | 0.273 |
| 0.15 | 0.080 | 0.155 | 0.222 | 0.291 | 0.369 |
| 0.26 | 0.073 | 0.153 | 0.233 | 0.324 | 0.445 |
| 0.46 | 0.087 | 0.190 | 0.293 | 0.393 | 0.578 |
| 0.77 | 0.097 | 0.208 | 0.344 | 0.430 | 0.676 |
| 1.33 | 0.107 | 0.241 | 0.442 | 0.503 | 0.851 |
| 2.29 | 0.091 | 0.219 | 0.481 | 0.594 | 1.160 |
| 3.98 | 0.102 | 0.224 | 0.675 | 0.757 | 1.738 |
| 6.02 | 0.082 | 0.202 | 0.730 | 0.758 | 2.520 |
| 8.01 | 0.096 | 0.232 | 0.732 | 0.981 | 3.351 |
| 10.00 | 0.103 | 0.204 | 0.673 | 1.159 | 4.581 |
| 11.98 | 0.084 | 0.221 | 0.597 | 1.258 | 6.130 |
| 13.97 | 0.099 | 0.211 | 0.711 | 1.445 | 8.082 |
| 16.01 | 0.102 | 0.227 | 0.813 | 1.650 | 9.515 |

The mean squared displacement of Zn, in Å²:

| Time (ps) | 300 K | 500 K | 700 K | 875 K | 1075 K |
| --- | --- | --- | --- | --- | --- |
| 0.05 | 0.024 | 0.040 | 0.063 | 0.073 | 0.095 |
| 0.10 | 0.061 | 0.099 | 0.160 | 0.188 | 0.254 |
| 0.15 | 0.082 | 0.131 | 0.216 | 0.257 | 0.371 |
| 0.26 | 0.161 | 0.244 | 0.379 | 0.434 | 0.634 |
| 0.46 | 0.197 | 0.292 | 0.469 | 0.534 | 0.856 |
| 0.77 | 0.189 | 0.276 | 0.440 | 0.492 | 0.867 |
| 1.33 | 0.196 | 0.282 | 0.410 | 0.442 | 0.951 |
| 2.29 | 0.167 | 0.310 | 0.417 | 0.464 | 1.059 |
| 3.98 | 0.166 | 0.265 | 0.351 | 0.459 | 1.214 |
| 6.02 | 0.140 | 0.249 | 0.405 | 0.441 | 1.306 |
| 8.01 | 0.178 | 0.276 | 0.374 | 0.481 | 1.353 |
| 10.00 | 0.211 | 0.268 | 0.377 | 0.503 | 1.161 |
| 11.98 | 0.145 | 0.281 | 0.338 | 0.508 | 1.068 |
| 13.97 | 0.190 | 0.311 | 0.413 | 0.595 | 1.220 |
| 16.01 | 0.184 | 0.269 | 0.358 | 0.533 | 1.338 |

The mean squared displacement of I, in Å²:

| Time (ps) | 300 K | 500 K | 700 K | 875 K | 1075 K |
| --- | --- | --- | --- | --- | --- |
| 0.05 | 0.015 | 0.024 | 0.035 | 0.043 | 0.053 |
| 0.10 | 0.048 | 0.080 | 0.116 | 0.141 | 0.176 |
| 0.15 | 0.081 | 0.138 | 0.199 | 0.246 | 0.311 |
| 0.26 | 0.118 | 0.207 | 0.301 | 0.379 | 0.502 |
| 0.46 | 0.130 | 0.225 | 0.337 | 0.421 | 0.610 |
| 0.77 | 0.131 | 0.237 | 0.360 | 0.441 | 0.668 |
| 1.33 | 0.135 | 0.255 | 0.400 | 0.482 | 0.804 |
| 2.29 | 0.115 | 0.248 | 0.427 | 0.553 | 1.031 |
| 3.98 | 0.123 | 0.245 | 0.512 | 0.652 | 1.447 |
| 6.02 | 0.104 | 0.220 | 0.562 | 0.639 | 2.017 |
| 8.01 | 0.122 | 0.250 | 0.550 | 0.789 | 2.588 |
| 10.00 | 0.139 | 0.227 | 0.514 | 0.909 | 3.264 |
| 11.98 | 0.106 | 0.236 | 0.494 | 0.990 | 4.120 |
| 13.97 | 0.126 | 0.243 | 0.556 | 1.139 | 5.245 |
| 16.01 | 0.130 | 0.237 | 0.627 | 1.274 | 6.105 |

U is the variance of an atom's position along one direction, for the atoms that kept to one site, with their mean position over each picosecond within 1 Å of it, and B = 8π²U is the thermal factor that diffraction would measure. Their errors are from the scatter among copies of one site, and from how far the run was off its temperature, and are doubled, since the copies don't move independently. The counts and the furthest move compare an atom's mean position in the last picosecond with that in the first, so they leave out vibration and fast turning. D is a sixth of the slope of the mean squared displacement, between a tenth and four tenths of the run. It is resolved if it's over three times its error, from resampling the atoms, and ten atoms went beyond 2 Å, or if it's over twice its error and five went beyond 6 Å. The element then diffuses if two went beyond 6 Å, and otherwise D is an upper limit. Short of that, it changes place if any atom went beyond 2 Å, and strays if over a quarter of its atoms didn't keep to one site. Otherwise it vibrates, off its site if half its atoms ended over 0.5 Å from any. The box counts as shifted if a fifth of every element went beyond 2 Å, or lay off its sites once relaxed (half, if that changed the energy by over 1.5 meV per atom). U and B are then upper limits, and only an element that went half as far again as any other gets a D.

| T (K) | Element | Atoms | Kept one site | Median from a site (Å) | U (Å²) | B (Å²) | Over 2 Å | Over 6 Å | Furthest (Å) | D (cm²/s) | Verdict |
| --- | --- | --- | --- | --- | --- | --- | --- | --- | --- | --- | --- |
| 300 | Fe | 24 | 24 | 0.06 | 0.0179 ± 0.0005 | 1.41 ± 0.04 | 0 | 0 | 0.2 | not resolved | vibrates |
| 300 | Ni | 24 | 24 | 0.06 | 0.0156 ± 0.0003 | 1.23 ± 0.03 | 0 | 0 | 0.2 | not resolved | vibrates |
| 300 | Zn | 24 | 24 | 0.13 | 0.0278 ± 0.0009 | 2.20 ± 0.07 | 0 | 0 | 0.1 | not resolved | vibrates |
| 300 | I | 144 | 144 | 0.09 | 0.0198 ± 0.0003 | 1.56 ± 0.02 | 0 | 0 | 0.2 | not resolved | vibrates |
| 500 | Fe | 24 | 24 | 0.11 | 0.0419 ± 0.0013 | 3.31 ± 0.10 | 0 | 0 | 0.3 | not resolved | vibrates |
| 500 | Ni | 24 | 24 | 0.07 | 0.0351 ± 0.0011 | 2.77 ± 0.08 | 0 | 0 | 0.2 | not resolved | vibrates |
| 500 | Zn | 24 | 24 | 0.22 | 0.0473 ± 0.0016 | 3.73 ± 0.12 | 0 | 0 | 0.5 | not resolved | vibrates |
| 500 | I | 144 | 144 | 0.12 | 0.0395 ± 0.0010 | 3.12 ± 0.08 | 0 | 0 | 0.5 | not resolved | vibrates |
| 700 | Fe | 24 | 0 | 1.27 | none | none | 0 | 0 | 1.6 | not resolved | strays |
| 700 | Ni | 24 | 0 | 0.61 | none | none | 0 | 0 | 1.6 | not resolved | strays |
| 700 | Zn | 24 | 24 | 0.12 | 0.0683 ± 0.0023 | 5.40 ± 0.18 | 0 | 0 | 0.6 | not resolved | vibrates |
| 700 | I | 144 | 48 | 0.61 | 0.0681 ± 0.0016 | 5.38 ± 0.13 | 0 | 0 | 1.7 | not resolved | strays |
| 875 | Fe | 24 | 0 | 1.36 | none | none | 0 | 0 | 1.4 | not resolved | strays |
| 875 | Ni | 24 | 0 | 0.53 | none | none | 0 | 0 | 1.5 | not resolved | strays |
| 875 | Zn | 24 | 24 | 0.20 | 0.0845 ± 0.0023 | 6.67 ± 0.18 | 0 | 0 | 0.6 | not resolved | vibrates |
| 875 | I | 144 | 48 | 0.50 | 0.0836 ± 0.0016 | 6.60 ± 0.13 | 0 | 0 | 1.5 | not resolved | strays |
| 1075 | Fe | 24 | 0 | 2.04 | none | none | 24 | 0 | 4.8 | not given | box shifted |
| 1075 | Ni | 24 | 0 | 1.22 | none | none | 24 | 0 | 4.7 | not given | box shifted |
| 1075 | Zn | 24 | 0 | 1.04 | none | none | 0 | 0 | 1.7 | not given | box shifted |
| 1075 | I | 144 | 0 | 1.04 | none | none | 95 | 0 | 4.8 | not given | box shifted |

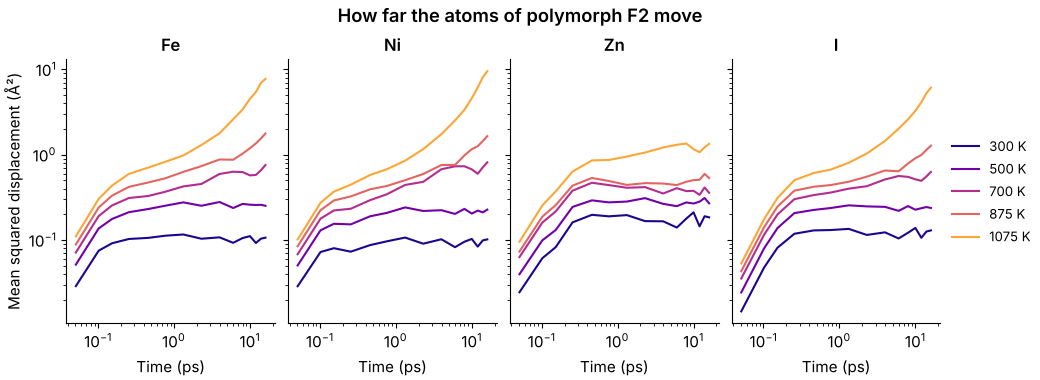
Each element's mean squared displacement against time in polymorph F2, with no defects put in. A level line is bounded motion, such as vibration or a group's turning, and one that keeps rising is hopping, diffusion or the sliding of layers or chains.

### Radial distributions

g(r) is the density of one element's atoms at a distance r from another's, over their mean density. It was gathered in the mean cell in steps of 0.05 Å, and is printed in steps of 0.1 Å from the first that isn't empty.

At 300 K:

| r (Å) | Fe–Fe | Fe–Ni | Fe–Zn | Fe–I | Ni–Ni | Ni–Zn | Ni–I | Zn–Zn | Zn–I | I–I |
| --- | --- | --- | --- | --- | --- | --- | --- | --- | --- | --- |
| 2.45 | 0 | 0 | 0 | 0 | 0 | 0 | 0.04 | 0 | 1.02 | 0 |
| 2.55 | 0 | 0 | 0 | 0.13 | 0 | 0 | 1.33 | 0 | 8.79 | 0 |
| 2.65 | 0 | 0 | 0 | 2.91 | 0 | 0 | 7.38 | 0 | 10.43 | 0 |
| 2.75 | 0 | 0 | 0 | 9.54 | 0 | 0 | 11.37 | 0 | 2.97 | 0 |
| 2.85 | 0 | 0 | 0 | 10.37 | 0 | 0 | 7.42 | 0 | 0.27 | 0 |
| 2.95 | 0 | 0 | 0 | 5.17 | 0 | 0 | 2.85 | 0 | 0.02 | 0 |
| 3.05 | 0 | 0 | 0 | 1.53 | 0 | 0 | 0.81 | 0 | 0 | 0 |
| 3.15 | 0 | 0 | 0 | 0.43 | 0 | 0 | 0.20 | 0 | 0 | 0 |
| 3.25 | 0 | 0 | 0 | 0.06 | 0 | 0 | 0.06 | 0 | 0 | 0 |
| 3.35 | 0 | 0 | 0 | 0.01 | 0 | 0 | 0.01 | 0 | 0 | 0 |
| 3.45 | 0.03 | 0 | 0 | 0.01 | 0 | 0 | 0 | 0 | 0 | 0.01 |
| 3.55 | 0 | 0.02 | 0 | 0 | 0 | 0 | 0 | 0.10 | 0 | 0.04 |
| 3.65 | 0.77 | 0.45 | 0 | 0 | 0.37 | 0 | 0 | 0.31 | 0 | 0.40 |
| 3.75 | 1.89 | 1.58 | 0 | 0 | 1.54 | 0 | 0 | 1.63 | 0.01 | 1.65 |
| 3.85 | 6.25 | 6.37 | 0 | 0 | 6.37 | 0 | 0 | 5.00 | 0.02 | 3.58 |
| 3.95 | 11.31 | 12.24 | 0 | 0 | 12.83 | 0 | 0 | 10.46 | 0.06 | 5.08 |
| 4.05 | 12.47 | 12.87 | 0 | 0 | 12.82 | 0 | 0 | 14.92 | 0.18 | 5.13 |
| 4.15 | 8.52 | 7.95 | 0 | 0 | 7.43 | 0 | 0 | 13.47 | 0.36 | 4.13 |
| 4.25 | 2.88 | 2.87 | 0 | 0 | 2.90 | 0 | 0 | 7.56 | 0.52 | 2.89 |
| 4.35 | 0.76 | 0.47 | 0 | 0 | 0.61 | 0 | 0 | 3.39 | 0.66 | 1.92 |
| 4.45 | 0.04 | 0.15 | 0 | 0.03 | 0.08 | 0 | 0.03 | 1.06 | 0.83 | 1.14 |
| 4.55 | 0.02 | 0.01 | 0 | 0.22 | 0.04 | 0 | 0.12 | 0.20 | 1.16 | 0.51 |
| 4.65 | 0 | 0 | 0 | 0.79 | 0 | 0 | 0.71 | 0 | 1.55 | 0.23 |
| 4.75 | 0 | 0 | 0 | 1.70 | 0 | 0 | 1.75 | 0 | 2.05 | 0.10 |
| 4.85 | 0 | 0 | 0 | 2.53 | 0 | 0 | 2.71 | 0 | 1.99 | 0.12 |
| 4.95 | 0 | 0 | 0 | 2.69 | 0 | 0 | 2.78 | 0 | 1.88 | 0.20 |
| 5.05 | 0 | 0 | 0 | 1.85 | 0 | 0 | 1.92 | 0 | 1.39 | 0.25 |
| 5.15 | 0 | 0 | 0 | 1.08 | 0 | 0 | 1.08 | 0.05 | 0.88 | 0.26 |
| 5.25 | 0 | 0 | 0 | 0.64 | 0 | 0 | 0.58 | 0.27 | 0.63 | 0.31 |
| 5.35 | 0 | 0 | 0 | 0.50 | 0 | 0 | 0.46 | 0.98 | 0.45 | 0.41 |
| 5.45 | 0 | 0 | 0 | 0.47 | 0 | 0 | 0.42 | 2.04 | 0.39 | 0.67 |
| 5.55 | 0 | 0 | 0 | 0.36 | 0 | 0.01 | 0.37 | 3.16 | 0.36 | 0.93 |
| 5.65 | 0 | 0 | 0 | 0.31 | 0 | 0 | 0.30 | 4.73 | 0.43 | 1.03 |
| 5.75 | 0 | 0 | 0 | 0.20 | 0 | 0.01 | 0.19 | 5.41 | 0.66 | 0.94 |
| 5.85 | 0 | 0 | 0 | 0.15 | 0 | 0.02 | 0.12 | 4.95 | 0.92 | 0.79 |
| 5.95 | 0 | 0 | 0 | 0.21 | 0 | 0.10 | 0.12 | 3.57 | 1.29 | 0.62 |

At 500 K:

| r (Å) | Fe–Fe | Fe–Ni | Fe–Zn | Fe–I | Ni–Ni | Ni–Zn | Ni–I | Zn–Zn | Zn–I | I–I |
| --- | --- | --- | --- | --- | --- | --- | --- | --- | --- | --- |
| 2.35 | 0 | 0 | 0 | 0 | 0 | 0 | 0.01 | 0 | 0.09 | 0 |
| 2.45 | 0 | 0 | 0 | 0.04 | 0 | 0 | 0.32 | 0 | 2.18 | 0 |
| 2.55 | 0 | 0 | 0 | 0.80 | 0 | 0 | 2.73 | 0 | 7.71 | 0 |
| 2.65 | 0 | 0 | 0 | 4.15 | 0 | 0 | 7.07 | 0 | 8.40 | 0 |
| 2.75 | 0 | 0 | 0 | 7.85 | 0 | 0 | 8.43 | 0 | 3.92 | 0 |
| 2.85 | 0 | 0 | 0 | 8.12 | 0 | 0 | 6.81 | 0 | 1.05 | 0 |
| 2.95 | 0 | 0 | 0 | 4.91 | 0 | 0 | 3.31 | 0 | 0.17 | 0 |
| 3.05 | 0 | 0 | 0 | 2.32 | 0 | 0 | 1.54 | 0 | 0.02 | 0 |
| 3.15 | 0 | 0 | 0 | 1.10 | 0 | 0 | 0.67 | 0 | 0.01 | 0 |
| 3.25 | 0.04 | 0 | 0 | 0.48 | 0.04 | 0 | 0.32 | 0 | 0 | 0 |
| 3.35 | 0 | 0.05 | 0 | 0.19 | 0 | 0 | 0.11 | 0.04 | 0 | 0 |
| 3.45 | 0.17 | 0.07 | 0 | 0.09 | 0 | 0 | 0.06 | 0.10 | 0 | 0.03 |
| 3.55 | 0.56 | 0.28 | 0 | 0.04 | 0.30 | 0 | 0.02 | 0.29 | 0 | 0.18 |
| 3.65 | 1.11 | 0.99 | 0 | 0 | 0.96 | 0 | 0.01 | 0.87 | 0 | 0.73 |
| 3.75 | 3.42 | 3.25 | 0 | 0 | 2.50 | 0 | 0 | 2.98 | 0.01 | 1.93 |
| 3.85 | 5.65 | 6.03 | 0 | 0 | 5.90 | 0 | 0 | 5.73 | 0.04 | 3.31 |
| 3.95 | 7.97 | 8.50 | 0 | 0 | 9.59 | 0 | 0 | 8.77 | 0.07 | 4.31 |
| 4.05 | 9.21 | 9.20 | 0 | 0 | 9.72 | 0 | 0 | 11.84 | 0.17 | 4.39 |
| 4.15 | 7.37 | 8.03 | 0 | 0 | 7.94 | 0 | 0 | 11.50 | 0.34 | 3.88 |
| 4.25 | 4.95 | 4.56 | 0 | 0 | 4.36 | 0 | 0.01 | 8.26 | 0.48 | 2.99 |
| 4.35 | 2.57 | 2.44 | 0 | 0.05 | 2.38 | 0 | 0.02 | 4.86 | 0.72 | 2.19 |
| 4.45 | 1.13 | 0.94 | 0 | 0.17 | 0.90 | 0 | 0.12 | 2.14 | 1.02 | 1.36 |
| 4.55 | 0.36 | 0.36 | 0 | 0.41 | 0.20 | 0 | 0.39 | 0.70 | 1.31 | 0.82 |
| 4.65 | 0.25 | 0.09 | 0 | 0.91 | 0.04 | 0 | 0.83 | 0.21 | 1.57 | 0.47 |
| 4.75 | 0 | 0.02 | 0 | 1.50 | 0.02 | 0 | 1.44 | 0.04 | 1.89 | 0.30 |
| 4.85 | 0 | 0.01 | 0 | 1.95 | 0 | 0 | 2.09 | 0 | 1.86 | 0.25 |
| 4.95 | 0 | 0 | 0 | 2.02 | 0 | 0 | 2.11 | 0.02 | 1.62 | 0.24 |
| 5.05 | 0 | 0 | 0 | 1.86 | 0 | 0 | 1.95 | 0.11 | 1.41 | 0.23 |
| 5.15 | 0 | 0 | 0 | 1.32 | 0 | 0 | 1.43 | 0.33 | 0.99 | 0.25 |
| 5.25 | 0 | 0 | 0 | 1.04 | 0 | 0 | 0.89 | 0.47 | 0.70 | 0.31 |
| 5.35 | 0 | 0 | 0 | 0.62 | 0 | 0.01 | 0.67 | 1.03 | 0.48 | 0.44 |
| 5.45 | 0 | 0 | 0 | 0.46 | 0 | 0 | 0.44 | 2.04 | 0.37 | 0.63 |
| 5.55 | 0 | 0 | 0 | 0.39 | 0 | 0.01 | 0.39 | 2.89 | 0.35 | 0.81 |
| 5.65 | 0 | 0 | 0 | 0.33 | 0 | 0.01 | 0.30 | 4.03 | 0.51 | 0.85 |
| 5.75 | 0 | 0 | 0 | 0.26 | 0 | 0.02 | 0.25 | 4.52 | 0.71 | 0.82 |
| 5.85 | 0 | 0 | 0 | 0.30 | 0 | 0.10 | 0.24 | 4.82 | 0.93 | 0.73 |
| 5.95 | 0 | 0 | 0.01 | 0.53 | 0 | 0.13 | 0.41 | 3.91 | 1.20 | 0.62 |

At 700 K:

| r (Å) | Fe–Fe | Fe–Ni | Fe–Zn | Fe–I | Ni–Ni | Ni–Zn | Ni–I | Zn–Zn | Zn–I | I–I |
| --- | --- | --- | --- | --- | --- | --- | --- | --- | --- | --- |
| 2.25 | 0 | 0 | 0 | 0 | 0 | 0 | 0 | 0 | 0.01 | 0 |
| 2.35 | 0 | 0 | 0 | 0 | 0 | 0 | 0.03 | 0 | 0.41 | 0 |
| 2.45 | 0 | 0 | 0 | 0.20 | 0 | 0 | 0.94 | 0 | 2.95 | 0 |
| 2.55 | 0 | 0 | 0 | 1.49 | 0 | 0 | 3.57 | 0 | 6.82 | 0 |
| 2.65 | 0 | 0 | 0 | 4.82 | 0 | 0 | 6.85 | 0 | 6.77 | 0 |
| 2.75 | 0 | 0 | 0 | 6.95 | 0 | 0 | 7.30 | 0 | 4.04 | 0 |
| 2.85 | 0 | 0 | 0 | 6.50 | 0 | 0 | 5.50 | 0 | 1.88 | 0 |
| 2.95 | 0 | 0 | 0 | 4.78 | 0 | 0 | 3.42 | 0 | 0.55 | 0 |
| 3.05 | 0 | 0 | 0 | 2.82 | 0 | 0 | 1.99 | 0 | 0.24 | 0 |
| 3.15 | 0 | 0 | 0 | 1.50 | 0 | 0 | 1.08 | 0 | 0.06 | 0 |
| 3.25 | 0 | 0 | 0 | 0.74 | 0 | 0 | 0.60 | 0 | 0.02 | 0 |
| 3.35 | 0.11 | 0.07 | 0 | 0.36 | 0 | 0 | 0.31 | 0.08 | 0.02 | 0.01 |
| 3.45 | 0.42 | 0.27 | 0 | 0.18 | 0.14 | 0 | 0.10 | 0.18 | 0 | 0.10 |
| 3.55 | 1.14 | 0.65 | 0 | 0.08 | 0.50 | 0 | 0.06 | 0.94 | 0.01 | 0.38 |
| 3.65 | 2.09 | 1.93 | 0 | 0.05 | 2.39 | 0 | 0.03 | 1.87 | 0.02 | 1.04 |
| 3.75 | 3.63 | 3.66 | 0 | 0.01 | 3.63 | 0 | 0.01 | 3.12 | 0.05 | 1.99 |
| 3.85 | 5.31 | 5.60 | 0 | 0.01 | 5.29 | 0 | 0.01 | 5.70 | 0.10 | 3.09 |
| 3.95 | 6.99 | 7.45 | 0 | 0 | 8.29 | 0 | 0 | 7.66 | 0.17 | 3.84 |
| 4.05 | 7.20 | 7.99 | 0 | 0.01 | 7.88 | 0 | 0 | 8.95 | 0.28 | 4.07 |
| 4.15 | 6.64 | 7.31 | 0 | 0.02 | 6.79 | 0 | 0.01 | 8.92 | 0.44 | 3.49 |
| 4.25 | 5.06 | 4.65 | 0 | 0.06 | 5.35 | 0 | 0.04 | 7.67 | 0.52 | 2.88 |
| 4.35 | 3.65 | 3.15 | 0 | 0.12 | 2.71 | 0 | 0.08 | 6.22 | 0.82 | 2.19 |
| 4.45 | 1.88 | 1.64 | 0 | 0.27 | 1.54 | 0 | 0.23 | 3.70 | 0.86 | 1.53 |
| 4.55 | 0.90 | 0.72 | 0 | 0.57 | 0.64 | 0 | 0.45 | 1.82 | 1.15 | 1.03 |
| 4.65 | 0.29 | 0.30 | 0 | 0.93 | 0.25 | 0 | 0.94 | 1.12 | 1.38 | 0.69 |
| 4.75 | 0.15 | 0.07 | 0 | 1.28 | 0.09 | 0 | 1.34 | 0.45 | 1.46 | 0.46 |
| 4.85 | 0.02 | 0.04 | 0 | 1.52 | 0.05 | 0 | 1.72 | 0.34 | 1.47 | 0.32 |
| 4.95 | 0 | 0.02 | 0 | 1.66 | 0.02 | 0 | 1.74 | 0.17 | 1.48 | 0.28 |
| 5.05 | 0 | 0 | 0 | 1.58 | 0 | 0 | 1.57 | 0.38 | 1.33 | 0.25 |
| 5.15 | 0 | 0.01 | 0 | 1.29 | 0 | 0 | 1.23 | 0.43 | 1.07 | 0.26 |
| 5.25 | 0 | 0 | 0 | 1.03 | 0 | 0 | 1.00 | 0.92 | 0.80 | 0.34 |
| 5.35 | 0 | 0 | 0 | 0.82 | 0 | 0 | 0.85 | 1.43 | 0.73 | 0.49 |
| 5.45 | 0 | 0 | 0 | 0.74 | 0 | 0.01 | 0.76 | 1.85 | 0.60 | 0.62 |
| 5.55 | 0 | 0 | 0 | 0.73 | 0 | 0.01 | 0.73 | 2.50 | 0.58 | 0.76 |
| 5.65 | 0 | 0 | 0 | 0.71 | 0 | 0.01 | 0.78 | 3.20 | 0.64 | 0.78 |
| 5.75 | 0.01 | 0.01 | 0 | 0.75 | 0 | 0.06 | 0.73 | 3.60 | 0.79 | 0.78 |
| 5.85 | 0.01 | 0.01 | 0.02 | 0.82 | 0.01 | 0.07 | 0.75 | 3.82 | 0.92 | 0.74 |
| 5.95 | 0.01 | 0.02 | 0.02 | 1.07 | 0.01 | 0.11 | 0.88 | 3.25 | 1.11 | 0.60 |

At 875 K:

| r (Å) | Fe–Fe | Fe–Ni | Fe–Zn | Fe–I | Ni–Ni | Ni–Zn | Ni–I | Zn–Zn | Zn–I | I–I |
| --- | --- | --- | --- | --- | --- | --- | --- | --- | --- | --- |
| 2.25 | 0 | 0 | 0 | 0 | 0 | 0 | 0 | 0 | 0.01 | 0 |
| 2.35 | 0 | 0 | 0 | 0.01 | 0 | 0 | 0.15 | 0 | 0.45 | 0 |
| 2.45 | 0 | 0 | 0 | 0.35 | 0 | 0 | 1.39 | 0 | 3.16 | 0 |
| 2.55 | 0 | 0 | 0 | 2.26 | 0 | 0 | 3.89 | 0 | 6.43 | 0 |
| 2.65 | 0 | 0 | 0 | 4.61 | 0 | 0 | 6.40 | 0 | 6.81 | 0 |
| 2.75 | 0 | 0 | 0 | 6.05 | 0 | 0 | 6.26 | 0 | 3.97 | 0 |
| 2.85 | 0 | 0 | 0 | 5.84 | 0 | 0 | 5.22 | 0 | 1.71 | 0 |
| 2.95 | 0 | 0 | 0 | 4.34 | 0 | 0 | 3.32 | 0 | 0.78 | 0 |
| 3.05 | 0 | 0 | 0 | 2.98 | 0 | 0 | 2.07 | 0 | 0.33 | 0 |
| 3.15 | 0 | 0.11 | 0 | 1.82 | 0 | 0 | 1.20 | 0 | 0.10 | 0 |
| 3.25 | 0.25 | 0.10 | 0 | 0.95 | 0.12 | 0 | 0.81 | 0.12 | 0.08 | 0.01 |
| 3.35 | 0.31 | 0.25 | 0 | 0.52 | 0.15 | 0 | 0.45 | 0.19 | 0.04 | 0.03 |
| 3.45 | 0.90 | 0.57 | 0 | 0.28 | 0.68 | 0 | 0.24 | 0.39 | 0.02 | 0.17 |
| 3.55 | 1.53 | 0.84 | 0 | 0.20 | 0.78 | 0 | 0.18 | 1.22 | 0.03 | 0.51 |
| 3.65 | 2.17 | 1.71 | 0 | 0.11 | 1.91 | 0 | 0.09 | 1.79 | 0.03 | 1.11 |
| 3.75 | 3.10 | 3.43 | 0 | 0.05 | 3.98 | 0 | 0.07 | 3.76 | 0.06 | 1.94 |
| 3.85 | 4.78 | 5.25 | 0 | 0.04 | 4.69 | 0 | 0.04 | 4.66 | 0.13 | 2.84 |
| 3.95 | 6.55 | 6.40 | 0 | 0.03 | 6.40 | 0 | 0.03 | 6.95 | 0.18 | 3.34 |
| 4.05 | 5.39 | 6.89 | 0 | 0.02 | 7.06 | 0 | 0.02 | 8.36 | 0.27 | 3.65 |
| 4.15 | 5.88 | 5.81 | 0 | 0.08 | 6.59 | 0 | 0.03 | 7.57 | 0.44 | 3.44 |
| 4.25 | 5.04 | 4.94 | 0 | 0.09 | 4.85 | 0 | 0.04 | 8.05 | 0.56 | 2.99 |
| 4.35 | 3.73 | 4.06 | 0 | 0.21 | 3.53 | 0 | 0.14 | 6.27 | 0.77 | 2.35 |
| 4.45 | 2.46 | 2.32 | 0 | 0.32 | 2.03 | 0 | 0.33 | 4.16 | 0.93 | 1.78 |
| 4.55 | 1.63 | 1.28 | 0 | 0.61 | 1.28 | 0 | 0.56 | 2.58 | 1.11 | 1.23 |
| 4.65 | 0.99 | 0.73 | 0 | 0.82 | 0.63 | 0 | 0.84 | 1.33 | 1.30 | 0.86 |
| 4.75 | 0.38 | 0.37 | 0 | 1.12 | 0.44 | 0 | 1.09 | 0.74 | 1.47 | 0.59 |
| 4.85 | 0.22 | 0.18 | 0 | 1.39 | 0.14 | 0 | 1.42 | 0.47 | 1.45 | 0.39 |
| 4.95 | 0.07 | 0.07 | 0 | 1.54 | 0.10 | 0 | 1.55 | 0.26 | 1.40 | 0.29 |
| 5.05 | 0.05 | 0.02 | 0 | 1.48 | 0.07 | 0 | 1.52 | 0.32 | 1.24 | 0.29 |
| 5.15 | 0.02 | 0 | 0 | 1.39 | 0 | 0 | 1.33 | 0.39 | 1.11 | 0.33 |
| 5.25 | 0 | 0.02 | 0 | 1.15 | 0 | 0 | 1.04 | 0.96 | 0.85 | 0.38 |
| 5.35 | 0 | 0.01 | 0.01 | 0.84 | 0 | 0 | 0.89 | 0.97 | 0.70 | 0.48 |
| 5.45 | 0 | 0 | 0 | 0.81 | 0 | 0 | 0.74 | 2.10 | 0.58 | 0.56 |
| 5.55 | 0 | 0 | 0 | 0.71 | 0 | 0.01 | 0.71 | 2.50 | 0.51 | 0.65 |
| 5.65 | 0 | 0.01 | 0.01 | 0.73 | 0 | 0.01 | 0.64 | 2.70 | 0.62 | 0.73 |
| 5.75 | 0.01 | 0.01 | 0.01 | 0.76 | 0 | 0.01 | 0.77 | 3.59 | 0.72 | 0.69 |
| 5.85 | 0 | 0.02 | 0.02 | 0.91 | 0.04 | 0.04 | 0.83 | 3.24 | 0.95 | 0.69 |
| 5.95 | 0.01 | 0.03 | 0.06 | 1.00 | 0.01 | 0.08 | 0.98 | 3.42 | 1.10 | 0.65 |

At 1075 K:

| r (Å) | Fe–Fe | Fe–Ni | Fe–Zn | Fe–I | Ni–Ni | Ni–Zn | Ni–I | Zn–Zn | Zn–I | I–I |
| --- | --- | --- | --- | --- | --- | --- | --- | --- | --- | --- |
| 2.25 | 0 | 0 | 0 | 0.01 | 0 | 0 | 0.02 | 0 | 0.05 | 0 |
| 2.35 | 0 | 0 | 0 | 0.07 | 0 | 0 | 0.26 | 0 | 0.91 | 0 |
| 2.45 | 0 | 0.04 | 0 | 0.73 | 0 | 0 | 1.58 | 0 | 3.20 | 0 |
| 2.55 | 0.07 | 0 | 0 | 2.42 | 0 | 0 | 4.33 | 0 | 5.84 | 0 |
| 2.65 | 0 | 0 | 0 | 4.84 | 0 | 0 | 5.99 | 0 | 5.84 | 0 |
| 2.75 | 0 | 0 | 0 | 5.80 | 0 | 0 | 6.16 | 0 | 3.99 | 0 |
| 2.85 | 0 | 0.03 | 0 | 5.35 | 0 | 0 | 4.62 | 0 | 2.02 | 0 |
| 2.95 | 0 | 0 | 0 | 4.22 | 0 | 0 | 3.07 | 0 | 1.05 | 0 |
| 3.05 | 0.19 | 0.05 | 0 | 2.61 | 0 | 0 | 2.09 | 0.18 | 0.56 | 0 |
| 3.15 | 0.13 | 0.02 | 0 | 1.78 | 0.13 | 0 | 1.37 | 0.31 | 0.29 | 0 |
| 3.25 | 0.29 | 0.17 | 0 | 1.00 | 0.12 | 0 | 0.90 | 0.25 | 0.17 | 0.02 |
| 3.35 | 0.82 | 0.43 | 0 | 0.69 | 0.16 | 0 | 0.60 | 0.51 | 0.08 | 0.08 |
| 3.45 | 0.62 | 0.64 | 0 | 0.48 | 0.44 | 0 | 0.41 | 0.95 | 0.10 | 0.26 |
| 3.55 | 1.14 | 1.23 | 0 | 0.29 | 0.97 | 0 | 0.27 | 1.45 | 0.10 | 0.63 |
| 3.65 | 1.77 | 2.29 | 0 | 0.23 | 2.06 | 0 | 0.22 | 2.69 | 0.12 | 1.23 |
| 3.75 | 3.01 | 3.00 | 0 | 0.17 | 3.51 | 0 | 0.11 | 3.79 | 0.15 | 2.02 |
| 3.85 | 4.26 | 4.46 | 0 | 0.11 | 4.75 | 0 | 0.08 | 5.63 | 0.21 | 2.65 |
| 3.95 | 4.96 | 5.34 | 0 | 0.05 | 5.85 | 0 | 0.04 | 5.80 | 0.25 | 3.12 |
| 4.05 | 5.65 | 6.13 | 0 | 0.08 | 6.45 | 0 | 0.07 | 6.00 | 0.33 | 3.28 |
| 4.15 | 5.90 | 5.99 | 0 | 0.12 | 6.02 | 0 | 0.06 | 6.55 | 0.49 | 3.09 |
| 4.25 | 5.04 | 5.23 | 0 | 0.15 | 4.57 | 0 | 0.12 | 6.40 | 0.61 | 2.70 |
| 4.35 | 4.42 | 3.74 | 0 | 0.25 | 4.35 | 0 | 0.21 | 5.45 | 0.73 | 2.31 |
| 4.45 | 3.09 | 2.67 | 0 | 0.41 | 2.96 | 0.01 | 0.35 | 4.33 | 0.82 | 1.85 |
| 4.55 | 1.63 | 1.72 | 0 | 0.64 | 1.39 | 0 | 0.53 | 3.11 | 1.02 | 1.42 |
| 4.65 | 1.11 | 1.09 | 0 | 0.79 | 0.93 | 0 | 0.83 | 2.39 | 1.16 | 0.99 |
| 4.75 | 0.82 | 0.71 | 0 | 1.04 | 0.66 | 0 | 1.04 | 1.73 | 1.15 | 0.73 |
| 4.85 | 0.41 | 0.45 | 0 | 1.21 | 0.28 | 0 | 1.40 | 1.04 | 1.25 | 0.56 |
| 4.95 | 0.23 | 0.21 | 0 | 1.32 | 0.14 | 0.01 | 1.49 | 1.22 | 1.17 | 0.44 |
| 5.05 | 0.10 | 0.10 | 0 | 1.36 | 0.10 | 0.01 | 1.34 | 0.86 | 1.16 | 0.39 |
| 5.15 | 0.07 | 0.07 | 0 | 1.30 | 0.02 | 0 | 1.25 | 1.02 | 1.15 | 0.41 |
| 5.25 | 0.05 | 0.02 | 0.01 | 1.06 | 0.02 | 0.02 | 1.16 | 1.13 | 1.04 | 0.46 |
| 5.35 | 0.02 | 0.02 | 0.01 | 0.92 | 0.02 | 0.02 | 0.96 | 1.62 | 0.93 | 0.52 |
| 5.45 | 0 | 0 | 0.01 | 0.81 | 0 | 0.01 | 0.73 | 1.74 | 0.86 | 0.61 |
| 5.55 | 0.03 | 0 | 0.02 | 0.68 | 0 | 0.01 | 0.67 | 1.69 | 0.81 | 0.60 |
| 5.65 | 0 | 0.01 | 0.07 | 0.63 | 0 | 0.03 | 0.61 | 2.44 | 0.85 | 0.67 |
| 5.75 | 0 | 0 | 0.06 | 0.66 | 0.01 | 0.09 | 0.64 | 2.38 | 0.87 | 0.67 |
| 5.85 | 0.03 | 0.01 | 0.08 | 0.76 | 0 | 0.07 | 0.73 | 2.99 | 0.91 | 0.60 |
| 5.95 | 0.07 | 0.04 | 0.12 | 0.98 | 0.04 | 0.06 | 0.93 | 2.89 | 0.98 | 0.57 |

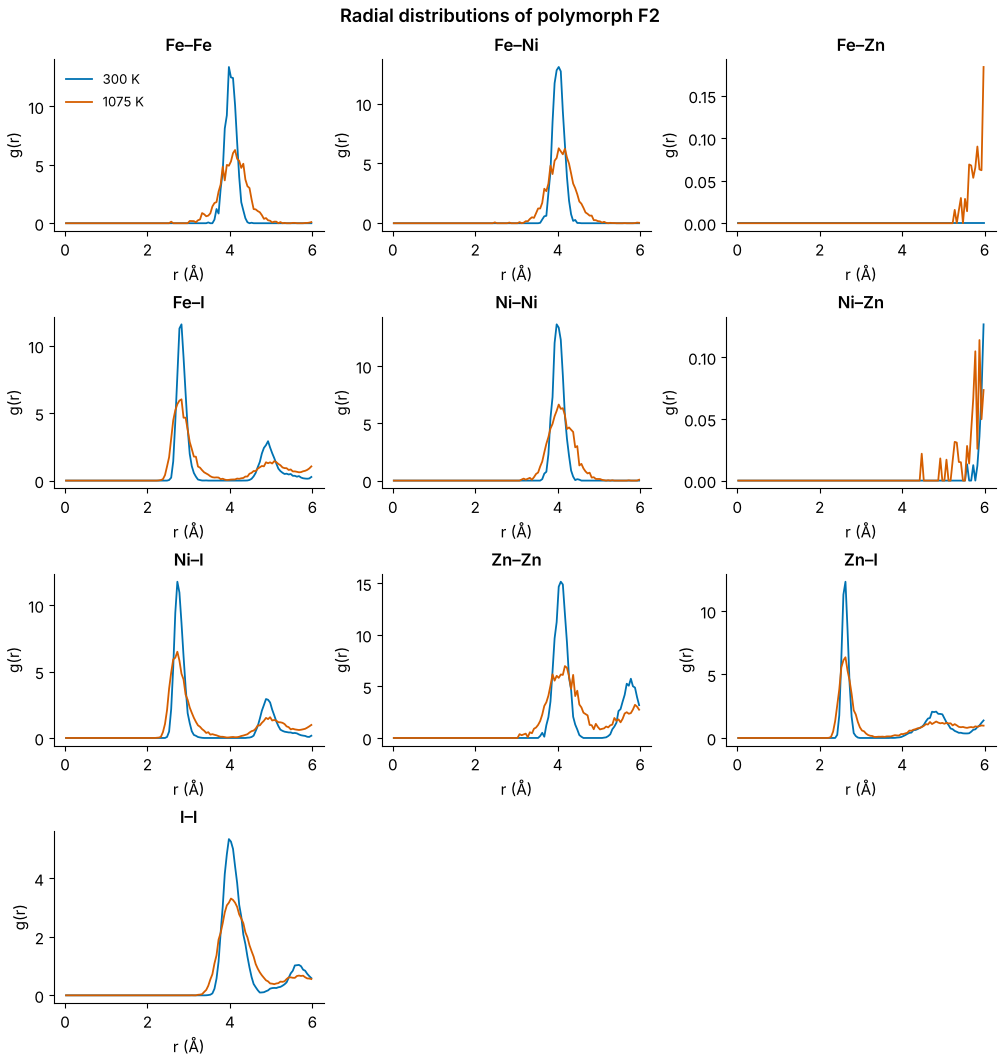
The radial distribution of each pair of elements in polymorph F2, at 300 and 1075 K.

The number of neighbours is the integral of 4πr²ρ g(r) out to the minimum after the first peak, on the finer steps. A peak under 0.8 doesn't count, and a pair is left out unless g(r), smoothed, then falls to under 1 and under 0.6 of the peak within the range gathered.

| T (K) | Pair | Peak (Å) | Height | Minimum (Å) | Of the second round the first | Of the first round the second |
| --- | --- | --- | --- | --- | --- | --- |
| 300 | Fe–Fe | 3.98 | 13.4 | 4.70 | 3.00 | 3.00 |
| 500 | Fe–Fe | 4.03 | 9.4 | 4.85 | 3.00 | 3.00 |
| 700 | Fe–Fe | 4.03 | 7.4 | 5.00 | 3.00 | 3.00 |
| 875 | Fe–Fe | 3.93 | 6.8 | 5.30 | 3.00 | 3.00 |
| 1075 | Fe–Fe | 4.12 | 6.3 | 5.75 | 3.00 | 3.00 |
| 300 | Fe–Ni | 4.03 | 13.1 | 4.70 | 3.00 | 3.00 |
| 500 | Fe–Ni | 4.03 | 9.4 | 5.05 | 3.00 | 3.00 |
| 700 | Fe–Ni | 4.08 | 8.2 | 5.30 | 3.00 | 3.00 |
| 875 | Fe–Ni | 4.08 | 7.1 | 5.50 | 3.00 | 3.00 |
| 1075 | Fe–Ni | 4.03 | 6.3 | 5.80 | 3.00 | 3.00 |
| 300 | Fe–I | 2.83 | 11.6 | 3.60 | 6.00 | 1.00 |
| 500 | Fe–I | 2.83 | 8.6 | 3.90 | 6.00 | 1.00 |
| 700 | Fe–I | 2.83 | 7.1 | 4.00 | 6.00 | 1.00 |
| 875 | Fe–I | 2.78 | 6.3 | 4.00 | 5.99 | 1.00 |
| 1075 | Fe–I | 2.83 | 6.0 | 4.00 | 5.97 | 1.00 |
| 300 | Ni–Ni | 3.98 | 13.6 | 4.70 | 3.00 | 3.00 |
| 500 | Ni–Ni | 3.98 | 10.2 | 4.95 | 3.00 | 3.00 |
| 700 | Ni–Ni | 3.98 | 9.0 | 5.15 | 3.00 | 3.00 |
| 875 | Ni–Ni | 4.08 | 7.3 | 5.20 | 3.00 | 3.00 |
| 1075 | Ni–Ni | 4.03 | 6.6 | 5.50 | 3.00 | 3.00 |
| 300 | Ni–I | 2.73 | 11.8 | 3.50 | 6.00 | 1.00 |
| 500 | Ni–I | 2.73 | 8.5 | 3.85 | 6.00 | 1.00 |
| 700 | Ni–I | 2.78 | 7.3 | 4.05 | 6.00 | 1.00 |
| 875 | Ni–I | 2.68 | 6.8 | 4.05 | 6.00 | 1.00 |
| 1075 | Ni–I | 2.73 | 6.5 | 4.00 | 5.97 | 1.00 |
| 300 | Zn–Zn | 4.08 | 15.2 | 4.75 | 4.00 | 4.00 |
| 500 | Zn–Zn | 4.08 | 12.2 | 4.90 | 4.00 | 4.00 |
| 700 | Zn–Zn | 4.03 | 9.4 | 4.95 | 4.02 | 4.02 |
| 875 | Zn–Zn | 4.08 | 8.5 | 5.05 | 4.02 | 4.02 |
| 1075 | Zn–Zn | 4.17 | 7.0 | 5.10 | 4.09 | 4.09 |
| 300 | Zn–I | 2.62 | 12.3 | 3.10 | 4.00 | 0.67 |
| 500 | Zn–I | 2.62 | 9.5 | 3.50 | 4.00 | 0.67 |
| 700 | Zn–I | 2.58 | 7.5 | 3.55 | 4.00 | 0.67 |
| 875 | Zn–I | 2.62 | 7.3 | 3.55 | 4.01 | 0.67 |
| 1075 | Zn–I | 2.62 | 6.4 | 3.45 | 3.98 | 0.66 |
| 300 | I–I | 3.98 | 5.3 | 4.80 | 11.05 | 11.05 |
| 500 | I–I | 3.98 | 4.5 | 5.05 | 11.46 | 11.46 |
| 700 | I–I | 4.03 | 4.1 | 5.10 | 11.38 | 11.38 |
| 875 | I–I | 4.03 | 3.7 | 5.05 | 11.35 | 11.35 |
| 1075 | I–I | 4.03 | 3.3 | 5.10 | 11.25 | 11.25 |

### Vibrational spectra

Each element's spectrum is the power of the Fourier transform of its velocities, in overlapping windows of 4 ps, with the frequencies corrected for the time step. For comparison the 648 harmonic modes of the same box were found at 0 K by finite displacements, up to 6.4 THz, and none is imaginary beyond 0.3i THz. The difference between the two is from expansion and anharmonic motion.

The spectrum of Fe in 1/THz, smoothed by a Gaussian of σ = 0.15 THz, up to 7.4 THz and without the empty rows:

| THz | Harmonic | 300 K | 500 K | 700 K | 875 K | 1075 K |
| --- | --- | --- | --- | --- | --- | --- |
| 0.12 | 0.006 | 0.004 | 0.007 | 0.005 | 0.006 | 0.016 |
| 0.38 | 0.011 | 0.012 | 0.018 | 0.016 | 0.017 | 0.032 |
| 0.62 | 0.019 | 0.030 | 0.036 | 0.037 | 0.039 | 0.059 |
| 0.88 | 0.044 | 0.057 | 0.054 | 0.062 | 0.065 | 0.088 |
| 1.12 | 0.056 | 0.073 | 0.078 | 0.089 | 0.094 | 0.115 |
| 1.38 | 0.084 | 0.083 | 0.109 | 0.113 | 0.126 | 0.145 |
| 1.62 | 0.099 | 0.110 | 0.131 | 0.146 | 0.153 | 0.181 |
| 1.88 | 0.133 | 0.152 | 0.154 | 0.179 | 0.171 | 0.196 |
| 2.12 | 0.138 | 0.159 | 0.163 | 0.178 | 0.183 | 0.183 |
| 2.38 | 0.131 | 0.128 | 0.150 | 0.162 | 0.189 | 0.176 |
| 2.62 | 0.103 | 0.115 | 0.143 | 0.153 | 0.178 | 0.162 |
| 2.88 | 0.104 | 0.106 | 0.127 | 0.134 | 0.156 | 0.141 |
| 3.12 | 0.052 | 0.079 | 0.110 | 0.131 | 0.158 | 0.148 |
| 3.38 | 0.015 | 0.096 | 0.148 | 0.172 | 0.194 | 0.176 |
| 3.62 | 0.019 | 0.235 | 0.231 | 0.232 | 0.230 | 0.202 |
| 3.88 | 0.223 | 0.394 | 0.294 | 0.262 | 0.242 | 0.208 |
| 4.12 | 0.593 | 0.387 | 0.310 | 0.266 | 0.235 | 0.206 |
| 4.38 | 0.507 | 0.309 | 0.306 | 0.268 | 0.231 | 0.223 |
| 4.62 | 0.337 | 0.308 | 0.295 | 0.255 | 0.225 | 0.225 |
| 4.88 | 0.320 | 0.325 | 0.265 | 0.224 | 0.203 | 0.200 |
| 5.12 | 0.442 | 0.268 | 0.214 | 0.189 | 0.174 | 0.173 |
| 5.38 | 0.366 | 0.168 | 0.162 | 0.156 | 0.144 | 0.144 |
| 5.62 | 0.161 | 0.101 | 0.120 | 0.124 | 0.115 | 0.116 |
| 5.88 | 0.030 | 0.073 | 0.093 | 0.098 | 0.095 | 0.090 |
| 6.12 | 0.002 | 0.059 | 0.071 | 0.077 | 0.078 | 0.070 |
| 6.38 | 0.001 | 0.045 | 0.049 | 0.057 | 0.060 | 0.054 |
| 6.62 | 0.000 | 0.031 | 0.034 | 0.041 | 0.044 | 0.044 |
| 6.88 | 0.000 | 0.021 | 0.025 | 0.032 | 0.032 | 0.037 |
| 7.12 | 0.000 | 0.017 | 0.020 | 0.025 | 0.027 | 0.030 |
| 7.38 | 0.000 | 0.013 | 0.015 | 0.020 | 0.023 | 0.024 |

The spectrum of Ni in 1/THz, smoothed by a Gaussian of σ = 0.15 THz, up to 7.4 THz and without the empty rows:

| THz | Harmonic | 300 K | 500 K | 700 K | 875 K | 1075 K |
| --- | --- | --- | --- | --- | --- | --- |
| 0.12 | 0.007 | 0.004 | 0.007 | 0.005 | 0.005 | 0.015 |
| 0.38 | 0.011 | 0.011 | 0.016 | 0.014 | 0.014 | 0.028 |
| 0.62 | 0.016 | 0.023 | 0.030 | 0.029 | 0.034 | 0.052 |
| 0.88 | 0.034 | 0.041 | 0.044 | 0.048 | 0.055 | 0.077 |
| 1.12 | 0.046 | 0.052 | 0.056 | 0.070 | 0.071 | 0.095 |
| 1.38 | 0.060 | 0.055 | 0.069 | 0.082 | 0.089 | 0.106 |
| 1.62 | 0.064 | 0.061 | 0.084 | 0.095 | 0.112 | 0.123 |
| 1.88 | 0.080 | 0.081 | 0.107 | 0.120 | 0.138 | 0.143 |
| 2.12 | 0.092 | 0.092 | 0.113 | 0.125 | 0.141 | 0.144 |
| 2.38 | 0.060 | 0.083 | 0.102 | 0.116 | 0.136 | 0.146 |
| 2.62 | 0.055 | 0.082 | 0.106 | 0.125 | 0.154 | 0.163 |
| 2.88 | 0.058 | 0.089 | 0.116 | 0.138 | 0.173 | 0.173 |
| 3.12 | 0.045 | 0.086 | 0.123 | 0.161 | 0.199 | 0.192 |
| 3.38 | 0.012 | 0.097 | 0.179 | 0.232 | 0.238 | 0.230 |
| 3.62 | 0.008 | 0.223 | 0.310 | 0.336 | 0.269 | 0.256 |
| 3.88 | 0.149 | 0.479 | 0.423 | 0.371 | 0.287 | 0.266 |
| 4.12 | 0.672 | 0.577 | 0.417 | 0.328 | 0.288 | 0.260 |
| 4.38 | 0.867 | 0.457 | 0.340 | 0.281 | 0.264 | 0.232 |
| 4.62 | 0.499 | 0.367 | 0.286 | 0.252 | 0.227 | 0.206 |
| 4.88 | 0.403 | 0.302 | 0.243 | 0.218 | 0.195 | 0.186 |
| 5.12 | 0.438 | 0.206 | 0.186 | 0.174 | 0.170 | 0.159 |
| 5.38 | 0.238 | 0.126 | 0.141 | 0.137 | 0.144 | 0.132 |
| 5.62 | 0.069 | 0.083 | 0.111 | 0.112 | 0.115 | 0.109 |
| 5.88 | 0.009 | 0.071 | 0.092 | 0.092 | 0.089 | 0.089 |
| 6.12 | 0.001 | 0.067 | 0.075 | 0.071 | 0.071 | 0.072 |
| 6.38 | 0.000 | 0.052 | 0.053 | 0.052 | 0.058 | 0.057 |
| 6.62 | 0.000 | 0.034 | 0.036 | 0.040 | 0.046 | 0.048 |
| 6.88 | 0.000 | 0.023 | 0.026 | 0.033 | 0.037 | 0.039 |
| 7.12 | 0.000 | 0.018 | 0.021 | 0.026 | 0.031 | 0.031 |
| 7.38 | 0.000 | 0.014 | 0.017 | 0.021 | 0.025 | 0.025 |

The spectrum of Zn in 1/THz, smoothed by a Gaussian of σ = 0.15 THz, up to 7.4 THz and without the empty rows:

| THz | Harmonic | 300 K | 500 K | 700 K | 875 K | 1075 K |
| --- | --- | --- | --- | --- | --- | --- |
| 0.12 | 0.008 | 0.009 | 0.007 | 0.009 | 0.010 | 0.017 |
| 0.38 | 0.016 | 0.030 | 0.025 | 0.032 | 0.026 | 0.038 |
| 0.62 | 0.052 | 0.076 | 0.073 | 0.081 | 0.069 | 0.086 |
| 0.88 | 0.118 | 0.148 | 0.131 | 0.141 | 0.126 | 0.156 |
| 1.12 | 0.165 | 0.198 | 0.175 | 0.178 | 0.170 | 0.206 |
| 1.38 | 0.197 | 0.188 | 0.179 | 0.179 | 0.174 | 0.206 |
| 1.62 | 0.171 | 0.194 | 0.181 | 0.185 | 0.170 | 0.199 |
| 1.88 | 0.213 | 0.222 | 0.195 | 0.190 | 0.179 | 0.187 |
| 2.12 | 0.179 | 0.189 | 0.157 | 0.145 | 0.158 | 0.143 |
| 2.38 | 0.100 | 0.107 | 0.090 | 0.082 | 0.100 | 0.094 |
| 2.62 | 0.027 | 0.040 | 0.037 | 0.042 | 0.051 | 0.067 |
| 2.88 | 0.003 | 0.013 | 0.016 | 0.029 | 0.038 | 0.065 |
| 3.12 | 0.001 | 0.010 | 0.016 | 0.036 | 0.045 | 0.073 |
| 3.38 | 0.002 | 0.016 | 0.024 | 0.050 | 0.058 | 0.084 |
| 3.62 | 0.010 | 0.022 | 0.032 | 0.067 | 0.077 | 0.103 |
| 3.88 | 0.012 | 0.024 | 0.038 | 0.090 | 0.111 | 0.131 |
| 4.12 | 0.007 | 0.034 | 0.059 | 0.133 | 0.153 | 0.165 |
| 4.38 | 0.004 | 0.070 | 0.129 | 0.194 | 0.205 | 0.193 |
| 4.62 | 0.064 | 0.145 | 0.241 | 0.256 | 0.268 | 0.213 |
| 4.88 | 0.182 | 0.253 | 0.353 | 0.313 | 0.325 | 0.234 |
| 5.12 | 0.331 | 0.387 | 0.427 | 0.351 | 0.349 | 0.241 |
| 5.38 | 0.567 | 0.493 | 0.435 | 0.329 | 0.307 | 0.214 |
| 5.62 | 0.552 | 0.461 | 0.352 | 0.254 | 0.221 | 0.172 |
| 5.88 | 0.518 | 0.312 | 0.230 | 0.173 | 0.146 | 0.135 |
| 6.12 | 0.356 | 0.163 | 0.137 | 0.106 | 0.096 | 0.104 |
| 6.38 | 0.125 | 0.069 | 0.072 | 0.065 | 0.064 | 0.080 |
| 6.62 | 0.014 | 0.028 | 0.036 | 0.045 | 0.045 | 0.061 |
| 6.88 | 0.000 | 0.016 | 0.021 | 0.032 | 0.033 | 0.048 |
| 7.12 | 0.000 | 0.011 | 0.014 | 0.024 | 0.025 | 0.039 |
| 7.38 | 0.000 | 0.008 | 0.010 | 0.018 | 0.021 | 0.031 |

The spectrum of I in 1/THz, smoothed by a Gaussian of σ = 0.15 THz, up to 7.4 THz and without the empty rows:

| THz | Harmonic | 300 K | 500 K | 700 K | 875 K | 1075 K |
| --- | --- | --- | --- | --- | --- | --- |
| 0.12 | 0.015 | 0.012 | 0.014 | 0.013 | 0.013 | 0.030 |
| 0.38 | 0.025 | 0.035 | 0.041 | 0.042 | 0.037 | 0.059 |
| 0.62 | 0.060 | 0.090 | 0.099 | 0.102 | 0.096 | 0.125 |
| 0.88 | 0.143 | 0.175 | 0.166 | 0.180 | 0.174 | 0.218 |
| 1.12 | 0.209 | 0.237 | 0.228 | 0.243 | 0.242 | 0.289 |
| 1.38 | 0.273 | 0.235 | 0.259 | 0.258 | 0.275 | 0.317 |
| 1.62 | 0.239 | 0.246 | 0.288 | 0.298 | 0.326 | 0.359 |
| 1.88 | 0.304 | 0.353 | 0.383 | 0.383 | 0.403 | 0.391 |
| 2.12 | 0.422 | 0.431 | 0.436 | 0.401 | 0.404 | 0.350 |
| 2.38 | 0.450 | 0.375 | 0.364 | 0.336 | 0.332 | 0.286 |
| 2.62 | 0.316 | 0.274 | 0.272 | 0.264 | 0.270 | 0.240 |
| 2.88 | 0.223 | 0.222 | 0.227 | 0.229 | 0.241 | 0.218 |
| 3.12 | 0.172 | 0.240 | 0.218 | 0.234 | 0.231 | 0.209 |
| 3.38 | 0.257 | 0.264 | 0.216 | 0.231 | 0.213 | 0.187 |
| 3.62 | 0.240 | 0.212 | 0.185 | 0.185 | 0.168 | 0.151 |
| 3.88 | 0.129 | 0.146 | 0.134 | 0.126 | 0.117 | 0.110 |
| 4.12 | 0.111 | 0.095 | 0.082 | 0.083 | 0.080 | 0.078 |
| 4.38 | 0.069 | 0.053 | 0.057 | 0.064 | 0.062 | 0.063 |
| 4.62 | 0.042 | 0.045 | 0.056 | 0.059 | 0.055 | 0.053 |
| 4.88 | 0.045 | 0.050 | 0.058 | 0.054 | 0.050 | 0.045 |
| 5.12 | 0.064 | 0.050 | 0.053 | 0.047 | 0.044 | 0.038 |
| 5.38 | 0.069 | 0.047 | 0.044 | 0.039 | 0.036 | 0.031 |
| 5.62 | 0.048 | 0.038 | 0.033 | 0.029 | 0.026 | 0.025 |
| 5.88 | 0.036 | 0.024 | 0.022 | 0.020 | 0.019 | 0.020 |
| 6.12 | 0.020 | 0.014 | 0.014 | 0.014 | 0.014 | 0.016 |
| 6.38 | 0.006 | 0.008 | 0.009 | 0.010 | 0.011 | 0.012 |
| 6.62 | 0.001 | 0.004 | 0.006 | 0.008 | 0.008 | 0.010 |
| 6.88 | 0.000 | 0.003 | 0.004 | 0.006 | 0.007 | 0.008 |
| 7.12 | 0.000 | 0.002 | 0.003 | 0.005 | 0.005 | 0.007 |
| 7.38 | 0.000 | 0.002 | 0.003 | 0.004 | 0.005 | 0.005 |

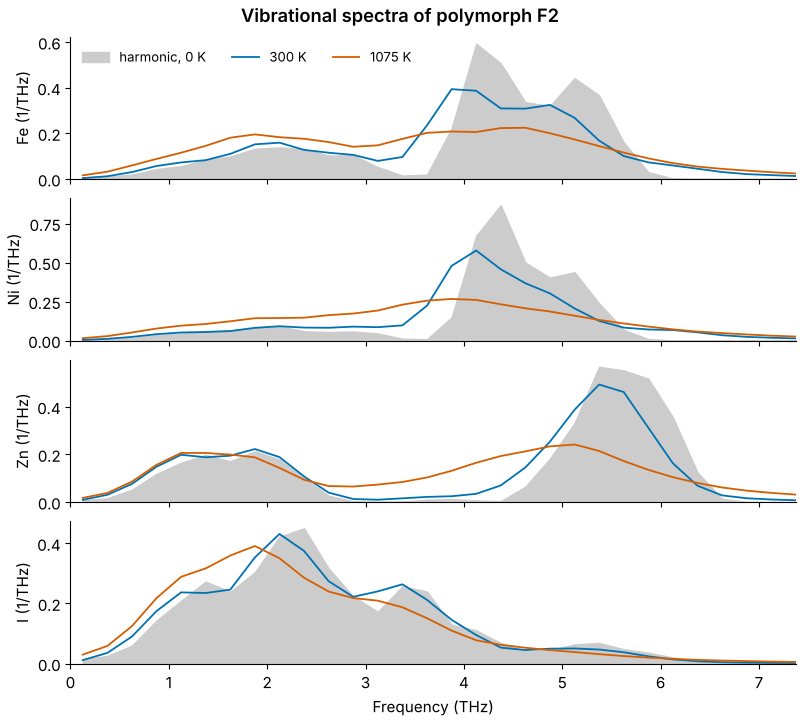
Each element's vibrational spectrum in polymorph F2, from its velocities at 300 and 1075 K, over the harmonic spectrum of the same box at 0 K (grey). Each curve has an area of 1.

Each element's mean frequency is the first moment of its spectrum before smoothing, from 0.2 THz to a quarter above the highest harmonic mode. Broad tails count in it, so it can rise while the peaks fall. The table has it in THz, with the error from the scatter between parts of the run, and its change from the harmonic one.

| Element | Harmonic | 300 K | 500 K | 700 K | 875 K | 1075 K |
| --- | --- | --- | --- | --- | --- | --- |
| Fe | 4.02 | 3.90 ± 0.03 (−2.9%) | 3.83 ± 0.05 (−4.8%) | 3.77 ± 0.03 (−6.1%) | 3.70 ± 0.03 (−7.9%) | 3.61 ± 0.03 (−10.2%) |
| Ni | 4.17 | 4.09 ± 0.01 (−2.0%) | 3.97 ± 0.03 (−4.8%) | 3.89 ± 0.02 (−6.7%) | 3.84 ± 0.02 (−8.1%) | 3.72 ± 0.02 (−10.7%) |
| Zn | 4.31 | 4.01 ± 0.04 (−7.1%) | 4.06 ± 0.04 (−6.0%) | 3.92 ± 0.08 (−9.1%) | 3.93 ± 0.03 (−9.0%) | 3.73 ± 0.06 (−13.5%) |
| I | 2.62 | 2.56 ± 0.02 (−2.3%) | 2.52 ± 0.01 (−3.7%) | 2.52 ± 0.02 (−3.9%) | 2.49 ± 0.02 (−4.9%) | 2.39 ± 0.01 (−8.6%) |

## The melt of ZnFeNiI6

Classical molecular dynamics of the melt in a learned interatomic potential, with diffusion from mean squared displacements and viscosity from the Green–Kubo relation. A melt has no memory of a polymorph, so this holds for the composition. The box holds 216 atoms for 82 ps, so the melt cannot part into two liquids or lose a gas as a real one might, and diffusion in so small a box is somewhat too slow. The nuclei are classical, and the potential has no explicit electrons.

A box of 216 atoms was melted at 1513 K and drawn out into a cube. Copies were run at 1.05, 1.2 and 1.35 times 1170 K, from which a slab of polymorph F2 showed signs of melting beside its melt in the runs on the crystal. The melting point may lie well below that. Each settled for 12 ps and was measured for 20 ps at zero pressure, and then ran for 50 ps at its mean volume with a weak thermostat. The time step was 3 fs.

A run is left out if it swelled to over 2.5 times the volume of the crystal at rest, as when something boils off, or if its volume drifted steadily by over 6% from the first three tenths of the measured stretch to the last three. So is any run hotter than one that swelled.

| T (K) | Volume over the crystal's | Drift (%) | Kept |
| --- | --- | --- | --- |
| 1230 | 1.63 ± 0.04 | 4.9 | yes |
| 1400 | 1.96 ± 0.13 | 17.8 | no |
| 1580 | 1.86 ± 0.11 | 14.6 | no |

At 1230 K the volume still changed by over 3%, so the values there are rough.

### Density and heat capacity

The enthalpy is measured from the crystal at rest, whose volume is 32.76 Å³ per atom. Errors are from five blocks, and are doubled, since a melt's blocks are correlated. The density is 1.66054 × 104.594/V, where 104.594 is the mean atomic mass.

| T set (K) | T found (K) | Enthalpy (meV/atom) | V (Å³/atom) | Density (g/cm³) |
| --- | --- | --- | --- | --- |
| 1230 | 1208 | 510.4 ± 8.2 | 53.51 ± 1.15 | 3.246 ± 0.070 |

A melt that is still settling, or boiling, shows a drift. These are successive tenths of each measured stretch, as the enthalpy and V.

| Tenth | 1230 K |
| --- | --- |
| 1 | 513.4, 52.88 |
| 2 | 504.2, 52.64 |
| 3 | 495.7, 51.81 |
| 4 | 500.4, 52.63 |
| 5 | 519.5, 54.11 |
| 6 | 526.6, 52.91 |
| 7 | 523.8, 53.04 |
| 8 | 504.0, 53.86 |
| 9 | 504.1, 54.54 |
| 10 | 512.0, 56.67 |

### Structure

g(r) is the density of one element's atoms at a distance r from another's, over their mean density. It was gathered in steps of 0.05 Å, and is printed in steps of 0.1 Å from the first that isn't empty.

At 1230 K:

| r (Å) | Fe–Fe | Fe–Ni | Fe–Zn | Fe–I | Ni–Ni | Ni–Zn | Ni–I | Zn–Zn | Zn–I | I–I |
| --- | --- | --- | --- | --- | --- | --- | --- | --- | --- | --- |
| 2.05 | 0 | 0.06 | 0 | 0 | 0.06 | 0 | 0 | 0 | 0 | 0 |
| 2.15 | 0 | 0.08 | 0 | 0 | 0.32 | 0.08 | 0.03 | 0 | 0.02 | 0 |
| 2.25 | 0 | 0.62 | 0 | 0.15 | 0.99 | 0 | 0.65 | 0 | 0.45 | 0 |
| 2.35 | 0.14 | 0.64 | 0 | 1.26 | 1.82 | 0.16 | 2.78 | 0 | 2.70 | 0 |
| 2.45 | 0.29 | 1.16 | 0.10 | 4.68 | 1.96 | 0.11 | 6.39 | 0 | 5.71 | 0 |
| 2.55 | 0.31 | 1.31 | 0.06 | 7.06 | 2.28 | 0.44 | 7.50 | 0.04 | 6.97 | 0.01 |
| 2.65 | 0.36 | 1.48 | 0.09 | 7.20 | 2.18 | 0.48 | 6.33 | 0.04 | 5.86 | 0.03 |
| 2.75 | 0.37 | 1.36 | 0.25 | 5.32 | 1.80 | 0.65 | 4.19 | 0.07 | 3.98 | 0.03 |
| 2.85 | 0.74 | 1.27 | 0.35 | 3.51 | 1.74 | 0.50 | 2.55 | 0.37 | 2.40 | 0.02 |
| 2.95 | 0.55 | 1.32 | 0.51 | 2.09 | 1.93 | 0.51 | 1.50 | 0.35 | 1.46 | 0.02 |
| 3.05 | 1.08 | 1.34 | 0.58 | 1.25 | 1.41 | 1.00 | 0.91 | 0.38 | 0.95 | 0.02 |
| 3.15 | 1.04 | 1.42 | 0.78 | 0.80 | 1.37 | 1.00 | 0.64 | 0.94 | 0.60 | 0.03 |
| 3.25 | 1.22 | 1.43 | 0.69 | 0.45 | 1.19 | 1.00 | 0.53 | 0.52 | 0.50 | 0.11 |
| 3.35 | 1.39 | 1.49 | 0.92 | 0.39 | 1.32 | 1.17 | 0.43 | 0.96 | 0.39 | 0.22 |
| 3.45 | 1.23 | 1.22 | 1.22 | 0.31 | 1.40 | 1.37 | 0.38 | 1.10 | 0.40 | 0.39 |
| 3.55 | 1.34 | 1.20 | 1.26 | 0.29 | 1.20 | 1.20 | 0.38 | 1.36 | 0.35 | 0.71 |
| 3.65 | 1.34 | 1.27 | 1.20 | 0.31 | 1.21 | 1.29 | 0.38 | 1.23 | 0.36 | 1.06 |
| 3.75 | 1.16 | 1.16 | 1.06 | 0.30 | 1.45 | 1.31 | 0.38 | 1.27 | 0.34 | 1.45 |
| 3.85 | 0.98 | 1.15 | 1.17 | 0.34 | 1.15 | 1.14 | 0.43 | 1.14 | 0.38 | 1.71 |
| 3.95 | 1.19 | 1.13 | 0.87 | 0.33 | 0.89 | 1.14 | 0.45 | 1.08 | 0.41 | 1.98 |
| 4.05 | 0.87 | 1.12 | 1.06 | 0.36 | 1.12 | 1.06 | 0.47 | 1.15 | 0.49 | 2.13 |
| 4.15 | 0.95 | 1.18 | 1.30 | 0.44 | 1.10 | 1.06 | 0.50 | 1.25 | 0.50 | 2.19 |
| 4.25 | 0.91 | 1.15 | 1.08 | 0.53 | 0.96 | 1.29 | 0.60 | 1.21 | 0.55 | 2.17 |
| 4.35 | 0.84 | 1.02 | 1.02 | 0.52 | 0.93 | 0.91 | 0.60 | 1.14 | 0.61 | 2.09 |
| 4.45 | 0.85 | 0.92 | 0.81 | 0.63 | 0.91 | 0.92 | 0.64 | 1.12 | 0.61 | 1.98 |
| 4.55 | 0.85 | 0.89 | 0.98 | 0.64 | 0.84 | 0.94 | 0.72 | 1.05 | 0.67 | 1.82 |
| 4.65 | 0.74 | 0.87 | 0.73 | 0.64 | 0.81 | 0.73 | 0.84 | 0.92 | 0.74 | 1.63 |
| 4.75 | 0.84 | 0.79 | 0.81 | 0.76 | 0.78 | 0.76 | 0.82 | 0.96 | 0.78 | 1.47 |
| 4.85 | 0.61 | 0.86 | 0.66 | 0.80 | 0.81 | 0.81 | 0.91 | 0.72 | 0.89 | 1.22 |
| 4.95 | 0.61 | 0.76 | 0.56 | 0.85 | 0.81 | 0.62 | 0.91 | 0.79 | 0.88 | 1.09 |
| 5.05 | 0.55 | 0.59 | 0.69 | 0.87 | 0.66 | 0.63 | 0.96 | 0.81 | 0.87 | 0.94 |
| 5.15 | 0.40 | 0.55 | 0.64 | 0.94 | 0.65 | 0.55 | 1.02 | 0.88 | 0.98 | 0.88 |
| 5.25 | 0.49 | 0.53 | 0.57 | 0.97 | 0.56 | 0.61 | 1.02 | 0.70 | 1.00 | 0.79 |
| 5.35 | 0.58 | 0.56 | 0.52 | 1.01 | 0.59 | 0.59 | 1.08 | 0.62 | 0.97 | 0.73 |
| 5.45 | 0.48 | 0.62 | 0.55 | 1.05 | 0.64 | 0.72 | 1.10 | 0.59 | 1.02 | 0.70 |
| 5.55 | 0.63 | 0.60 | 0.54 | 1.07 | 0.54 | 0.58 | 1.12 | 0.64 | 1.06 | 0.68 |
| 5.65 | 0.37 | 0.64 | 0.55 | 1.10 | 0.67 | 0.59 | 1.17 | 0.60 | 1.08 | 0.66 |
| 5.75 | 0.65 | 0.62 | 0.63 | 1.10 | 0.72 | 0.65 | 1.13 | 0.67 | 1.14 | 0.64 |
| 5.85 | 0.60 | 0.75 | 0.68 | 1.16 | 0.76 | 0.60 | 1.13 | 0.66 | 1.22 | 0.66 |
| 5.95 | 0.65 | 0.72 | 0.72 | 1.12 | 0.76 | 0.80 | 1.13 | 0.73 | 1.20 | 0.67 |

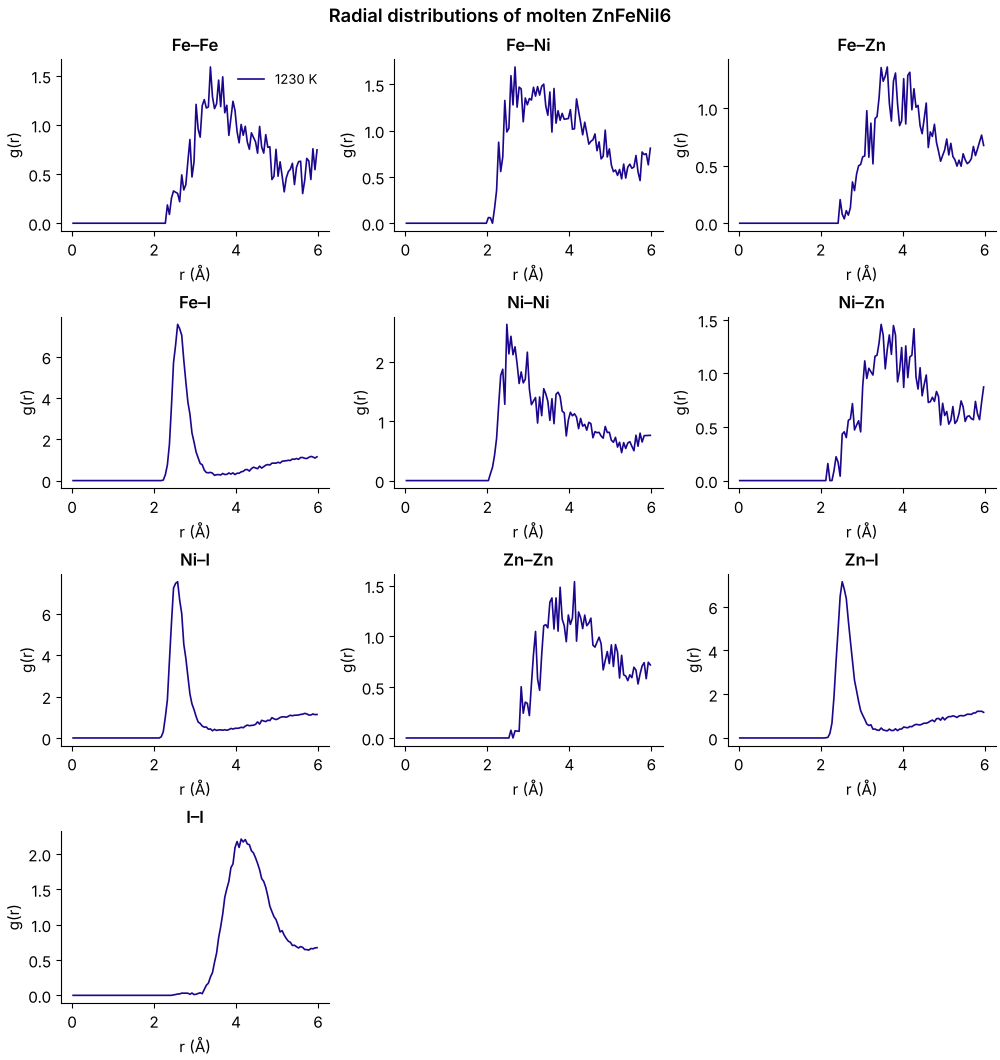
The radial distribution of each pair of elements in molten ZnFeNiI6, at 1230 K.

The number of neighbours is the integral of 4πr²ρ g(r) out to the minimum after the first peak, on the finer steps. A peak under 0.8 doesn't count, and a pair is left out unless g(r), smoothed, then falls to under 1 and under 0.6 of the peak within the range gathered.

| T (K) | Pair | Peak (Å) | Height | Minimum (Å) | Of the second round the first | Of the first round the second |
| --- | --- | --- | --- | --- | --- | --- |
| 1230 | Fe–Fe | 3.38 | 1.6 | 5.20 | 0.93 | 0.93 |
| 1230 | Fe–Ni | 2.68 | 1.7 | 4.80 | 0.97 | 0.97 |
| 1230 | Fe–Zn | 3.62 | 1.4 | 5.35 | 0.96 | 0.96 |
| 1230 | Fe–I | 2.58 | 7.6 | 3.55 | 3.96 | 0.66 |
| 1230 | Ni–Ni | 2.48 | 2.6 | 4.60 | 0.95 | 0.95 |
| 1230 | Ni–Zn | 3.48 | 1.5 | 5.65 | 1.20 | 1.20 |
| 1230 | Ni–I | 2.58 | 7.5 | 3.55 | 3.88 | 0.65 |
| 1230 | Zn–Zn | 3.68 | 1.4 | 5.45 | 1.12 | 1.12 |
| 1230 | Zn–I | 2.53 | 7.1 | 3.65 | 3.69 | 0.62 |
| 1230 | I–I | 4.12 | 2.2 | 5.80 | 9.95 | 9.95 |

The same integral, out to about a covalent bond's length, shows bonds between elements that were given negative nominal charges, which those charges don't allow for. The crystal's are counted for as many atoms. All runs began from one melt, so any beyond the crystal's may have formed while that was made.

| T (K) | Pair | Within (Å) | Bonds in the box |
| --- | --- | --- | --- |
| crystal at rest | I–I | 3.15 | 0.0 |
| 1230 | I–I | 3.15 | 1.4 |

### Diffusion

The mean squared displacement of Fe, in Å²:

| Time (ps) | 1230 K |
| --- | --- |
| 0.1 | 0.30 |
| 0.2 | 0.68 |
| 0.3 | 1.09 |
| 0.4 | 1.45 |
| 0.7 | 2.42 |
| 1.2 | 4.10 |
| 1.9 | 6.39 |
| 3.1 | 10.11 |
| 5.0 | 15.63 |
| 7.5 | 23.69 |
| 10.0 | 31.68 |
| 12.5 | 40.14 |
| 15.0 | 49.76 |
| 17.5 | 60.32 |
| 20.0 | 71.74 |

The mean squared displacement of Ni, in Å²:

| Time (ps) | 1230 K |
| --- | --- |
| 0.1 | 0.32 |
| 0.2 | 0.74 |
| 0.3 | 1.23 |
| 0.4 | 1.66 |
| 0.7 | 2.83 |
| 1.2 | 4.95 |
| 1.9 | 7.87 |
| 3.1 | 12.58 |
| 5.0 | 19.47 |
| 7.5 | 29.14 |
| 10.0 | 39.24 |
| 12.5 | 47.82 |
| 15.0 | 57.91 |
| 17.5 | 68.20 |
| 20.0 | 78.97 |

The mean squared displacement of Zn, in Å²:

| Time (ps) | 1230 K |
| --- | --- |
| 0.1 | 0.30 |
| 0.2 | 0.77 |
| 0.3 | 1.25 |
| 0.4 | 1.64 |
| 0.7 | 2.78 |
| 1.2 | 4.88 |
| 1.9 | 7.73 |
| 3.1 | 12.33 |
| 5.0 | 18.63 |
| 7.5 | 27.37 |
| 10.0 | 34.38 |
| 12.5 | 42.35 |
| 15.0 | 51.16 |
| 17.5 | 59.49 |
| 20.0 | 68.70 |

The mean squared displacement of I, in Å²:

| Time (ps) | 1230 K |
| --- | --- |
| 0.1 | 0.20 |
| 0.2 | 0.62 |
| 0.3 | 1.10 |
| 0.4 | 1.58 |
| 0.7 | 2.95 |
| 1.2 | 5.24 |
| 1.9 | 8.29 |
| 3.1 | 13.08 |
| 5.0 | 19.75 |
| 7.5 | 28.77 |
| 10.0 | 36.84 |
| 12.5 | 45.21 |
| 15.0 | 54.66 |
| 17.5 | 64.37 |
| 20.0 | 74.37 |

D is a sixth of the slope between a tenth and four tenths of the run, with an error from resampling the atoms. The table has it in 10⁻⁵ cm²/s, which is a tenth of an Å²/ps.

| Element | 1230 K |
| --- | --- |
| Fe | 6.16 ± 0.76 |
| Ni | 6.54 ± 0.74 |
| Zn | 5.49 ± 0.63 |
| I | 6.00 ± 0.30 |

### Ionic conductivity

If the ions moved independently with their nominal charges, σ would be Σ N q² D / (V kT), which is 16.02 S/cm when q is in e, D in Å²/ps, V in Å³ and kT in eV. At 1230 K that is 16.02 × (24 × 2² × 0.6164 + 24 × 2² × 0.6535 + 24 × 2² × 0.5491 + 144 × 1² × 0.6005)/(11564 × 0.1060) = 3.41 S/cm. Ions that are bound in a complex move together and carry less. So the second value uses the growth of the squared total dipole, Σ q r, between 1 and 3 ps, in the place of 6 t Σ N q² D. Its error is from five blocks.

| T (K) | Independent (S/cm) | Dipole's growth over 6 t V (e²/Å ps) | Together (S/cm) |
| --- | --- | --- | --- |
| 1230 | 3.41 ± 0.16 | 5.71e-3 ± 9.19e-4 | 0.86 ± 0.14 |

### Viscosity

The viscosity is V/kT times the integral of a shear stress's correlation with itself. Five independent shear stresses were followed, each in two halves of the run, and the error is the standard error of those ten. The table has the integral in mPa s against its upper limit.

| Limit (ps) | 1230 K |
| --- | --- |
| 0.2 | 0.51 ± 0.03 |
| 0.4 | 0.48 ± 0.04 |
| 0.6 | 0.47 ± 0.07 |
| 0.8 | 0.48 ± 0.08 |
| 1.0 | 0.55 ± 0.11 |
| 1.2 | 0.58 ± 0.11 |
| 1.4 | 0.58 ± 0.10 |
| 1.6 | 0.61 ± 0.12 |
| 1.8 | 0.62 ± 0.13 |
| 2.0 | 0.63 ± 0.13 |
| 2.2 | 0.64 ± 0.13 |
| 2.4 | 0.66 ± 0.14 |
| 2.6 | 0.65 ± 0.14 |
| 2.8 | 0.67 ± 0.14 |
| 3.0 | 0.69 ± 0.13 |
| 3.2 | 0.70 ± 0.13 |
| 3.4 | 0.66 ± 0.14 |
| 3.6 | 0.66 ± 0.14 |
| 3.8 | 0.65 ± 0.13 |
| 4.0 | 0.61 ± 0.13 |

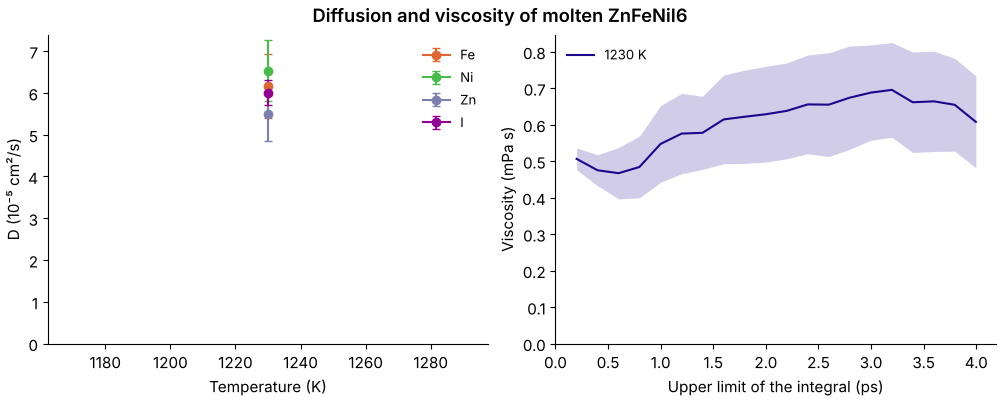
Each element's diffusion coefficient in molten ZnFeNiI6 at the one temperature that was kept (left), and the Green–Kubo integral of its shear stress with its standard error (right). Its noise grows with the limit, so a viscosity is read from the first stretch that rises by under 15%, if there is one, and leaves out any later drift.

Noise grows with the limit, so the value taken is the mean over the first stretch, from 0.6, 1, 1.4 or 2 ps to twice that, in which the integral rises by under 15%. Half that stretch's change is added to its error in quadrature. Failing such a stretch the last is used, and gives only a lower limit if the rise is larger than the error. At 1230 K it is 0.59 ± 0.12 mPa s, from 1 to 2 ps.

